# Simulated properties of LiInAgAuI6, polymorph S102

The nominal charges in LiInAgAuI6 are Li +1, In +3, Ag +1, Au +1 and I -1. A structure search gave the polymorphs and their orderings their names. “The learned potential” is the interatomic potential of that search. Our DFT code, like VASP, is a plane-wave DFT code. These logs supplement a report on the compound, whose other calculations supply the inputs that aren't derived here.

S122, an ordered state of polymorph S102, as relaxed in r²SCAN+rVV10 with no U, in fractional coordinates:
P1; a 5.291, b 8.173, c 18.409, α 93.2, β 98.1, γ 108.1
Li 0.011 0.072 0.925
Li 0.531 0.440 0.596
In 0.980 0.879 0.091
In 0.017 0.264 0.758
Ag 0.496 0.586 0.417
Ag 0.495 0.702 0.265
Au 0.022 0.524 0.497
Au 0.994 0.644 0.343
I 0.126 0.775 0.963
I 0.889 0.919 0.389
I 0.462 0.756 0.562
I 0.602 0.589 0.124
I 0.853 0.170 0.054
I 0.160 0.145 0.633
I 0.580 0.266 0.462
I 0.387 0.365 0.887
I 0.366 0.003 0.215
I 0.640 0.975 0.794
I 0.094 0.382 0.283
I 0.894 0.558 0.727
Li has 4 I at 2.78–2.85 Å; In has 4 I at 2.75–2.76 Å; Ag has 4 I at 2.88–3.04 Å; Au has 2 I at 2.58–2.59 Å.
By those neighbours, no two Li share an anion; no two In share an anion; the Ag polyhedra share edges with one another and form isolated groups; no two Au share an anion. All the bonds between cations and anions together form sheets.

A calculation below may use another cell or other axes, or relax the structure again.

## Charges and bonding of LiInAgAuI6 in polymorph S102

It is one ordered structure, in space group P1.

Bader's analysis divides space at the surfaces across which the electron density has no gradient, so that each nucleus has a basin. The basins were found in the density of all electrons, rebuilt from the projector-augmented waves, with the weights of Yu and Trinkle in critic2. The smooth valence density was then added up in them, since a grid can't resolve the cusps at the nuclei.

The cell has 20 atoms, and these vectors in Å, which fix the axes x, y and z and all fractional coordinates: a₁ = (5.2912, 0.0101, -0.0079); a₂ = (-2.5580, 7.7621, -0.0387); a₃ = (-2.5654, -1.8539, 18.1345). The density is that of r²SCAN+rVV10 in VASP at 600 eV, on a 5×3×2 mesh of k-points, and is tabulated on a grid of 90×144×320 points.

```
       N       E                     dE             d eps       ncg     rms          rms(c)
DAV:   1    -0.492642835374E+03   -0.49264E+03   -0.52019E+00  6480   0.224E+01    0.596E+00
DAV:   2    -0.492637936658E+03    0.48987E-02   -0.16146E+00  7240   0.872E+00    0.447E+00
DAV:   3    -0.492586764511E+03    0.51172E-01   -0.12976E-01  7260   0.431E+00    0.307E+00
DAV:   4    -0.492539026165E+03    0.47738E-01   -0.11914E-01  7030   0.524E+00    0.397E-01
DAV:   5    -0.492551861743E+03   -0.12836E-01   -0.15049E-01  6340   0.151E+00    0.856E-01
DAV:   6    -0.492551888720E+03   -0.26977E-04   -0.11046E-02  7280   0.821E-01    0.843E-01
DAV:   7    -0.492552019153E+03   -0.13043E-03   -0.10216E-03  6230   0.170E-01    0.881E-01
DAV:   8    -0.492551930792E+03    0.88361E-04   -0.27114E-04  6680   0.211E-01    0.879E-01
DAV:   9    -0.492551942367E+03   -0.11575E-04   -0.21834E-03  7060   0.793E-01    0.101E+00
DAV:  10    -0.492554055344E+03   -0.21130E-02   -0.52455E-03  7070   0.529E-01    0.129E+00
DAV:  11    -0.492555553570E+03   -0.14982E-02   -0.30638E-03  6920   0.288E-01    0.158E+00
DAV:  12    -0.492555771220E+03   -0.21765E-03   -0.38210E-04  6220   0.104E-01    0.164E+00
DAV:  13    -0.492554330502E+03    0.14407E-02   -0.18105E-04  6440   0.275E-01    0.148E+00
DAV:  14    -0.492552548880E+03    0.17816E-02   -0.12231E-03  7180   0.356E-01    0.124E+00
DAV:  15    -0.492553269489E+03   -0.72061E-03   -0.64690E-04  5980   0.184E-01    0.121E+00
DAV:  16    -0.492551160856E+03    0.21086E-02   -0.10081E-03  7170   0.525E-01    0.745E-01
DAV:  17    -0.492550946682E+03    0.21417E-03   -0.22675E-03  6850   0.191E-01    0.481E-01
DAV:  18    -0.492551198756E+03   -0.25207E-03   -0.15037E-04  6400   0.112E-01    0.517E-01
DAV:  19    -0.492551108226E+03    0.90530E-04   -0.13959E-05  3280   0.497E-02    0.505E-01
DAV:  20    -0.492550391118E+03    0.71711E-03   -0.55833E-04  6890   0.344E-01    0.273E-01
DAV:  21    -0.492550288716E+03    0.10240E-03   -0.12703E-03  6760   0.189E-01    0.139E-01
DAV:  22    -0.492550289018E+03   -0.30267E-06   -0.20616E-04  6290   0.799E-02    0.104E-01
DAV:  23    -0.492550296319E+03   -0.73012E-05   -0.12830E-05  3340   0.347E-02    0.111E-01
DAV:  24    -0.492550284383E+03    0.11936E-04   -0.44615E-06  2810   0.534E-02    0.978E-02
DAV:  25    -0.492550293179E+03   -0.87955E-05   -0.20589E-06  2560   0.421E-02    0.112E-01
DAV:  26    -0.492550319509E+03   -0.26331E-04   -0.17680E-05  3480   0.726E-02    0.168E-01
DAV:  27    -0.492550278484E+03    0.41026E-04   -0.14387E-05  3100   0.104E-01    0.107E-01
DAV:  28    -0.492550268638E+03    0.98453E-05   -0.13653E-04  5910   0.774E-02    0.714E-02
DAV:  29    -0.492550272517E+03   -0.38789E-05   -0.44006E-05  4150   0.310E-02
   1 F= -.49255027E+03 E0= -.49255027E+03  d E =-.110023E-13
```

This is critic2's table, with the atoms in order of atomic number. Volumes are in bohr³, each of 0.14818 Å³. The last column has the valence electrons in each basin, and the columns cp, ncp and mult, which label the sites, aren't used. Nor are Pop and Lap, the sums of the whole density and its Laplacian, which the cusps spoil.

```
* Integrated atomic properties
# Integrable properties 1 to 4
# Id   cp   ncp   Name  Z   mult     Volume            Pop             Lap          electrons
  1    1    1      Li   3   --   2.89478209E+01  2.10852061E+00  4.94733857E-03  2.10845358E+00
  2    2    2      Li   3   --   2.84431692E+01  2.10403317E+00 -2.55538187E-01  2.10435642E+00
  3    3    3      Ag   47  --   1.29385588E+02  4.50049999E+01  5.38123526E-01  1.86291857E+01
  4    4    4      Ag   47  --   1.43315829E+02  4.51909800E+01  1.30994432E-01  1.86492896E+01
  5    5    5      In   49  --   1.45225548E+02  4.64825970E+01  4.11741483E-01  1.18630572E+01
  6    6    6      In   49  --   1.45464995E+02  4.62651672E+01  9.85315587E-01  1.18630879E+01
  7    7    7      I    53  --   3.70516414E+02  5.18994612E+01  9.76773829E-02  7.50757201E+00
  8    8    8      I    53  --   2.83953781E+02  5.15420763E+01  2.18773356E-01  7.14296581E+00
  9    9    9      I    53  --   3.15768278E+02  5.17136893E+01  3.19524079E-01  7.27438693E+00
  10   10   10     I    53  --   3.37100538E+02  5.17708328E+01 -5.03480192E-02  7.36571053E+00
  11   11   11     I    53  --   3.65848851E+02  5.19955108E+01 -4.92420794E-01  7.51147492E+00
  12   12   12     I    53  --   3.51055411E+02  5.18128879E+01  3.94897831E-02  7.50679441E+00
  13   13   13     I    53  --   3.01227597E+02  5.59930254E+01 -1.38781557E+00  7.27452169E+00
  14   14   14     I    53  --   3.69071399E+02  5.23145063E+01  1.28262305E-01  7.50867512E+00
  15   15   15     I    53  --   3.21555513E+02  5.18847403E+01 -9.29430370E-03  7.38044663E+00
  16   16   16     I    53  --   3.67040311E+02  5.19014990E+01 -1.71032274E-01  7.50937623E+00
  17   17   17     I    53  --   2.89873350E+02  5.14154072E+01 -4.84014041E-01  7.13162973E+00
  18   18   18     I    53  --   3.66295203E+02  5.17264598E+01 -1.43205942E+00  7.50099720E+00
  19   19   19     Au   79  --   1.92742692E+02  7.87750050E+01  5.01535737E-01  1.90917841E+01
  20   20   20     Au   79  --   1.72626342E+02  7.64229498E+01  9.06137596E-01  1.90762340E+01
------------------------------------------------------------------------------------------------
  Sum                            5.02545863E+03  9.68324349E+02 -3.16793258E-11  1.92000000E+02
```

critic2 took 11.1 s, reading the grids included, with 16 threads (AMD EPYC).

The basins hold 192.000 of the cell's 192 valence electrons, and fill 744.70 of its 744.70 Å³. An atom's charge is the valence count that the calculation gives it, less the electrons N in its basin. Its radius is that of a sphere of the basin's volume.

| Site | Atoms | Fractional position | Valence | N | Charge (e) | Volume (Å³) | Radius (Å) |
| --- | --- | --- | --- | --- | --- | --- | --- |
| Li1 | 1 | 0.011 0.072 0.925 | 3 | 2.108 | +0.892 | 4.29 | 1.01 |
| Li2 | 1 | 0.531 0.440 0.596 | 3 | 2.104 | +0.896 | 4.21 | 1.00 |
| In1 | 1 | 0.980 0.879 0.091 | 13 | 11.863 | +1.137 | 21.52 | 1.73 |
| In2 | 1 | 0.017 0.264 0.758 | 13 | 11.863 | +1.137 | 21.56 | 1.73 |
| Ag1 | 1 | 0.496 0.586 0.417 | 19 | 18.629 | +0.371 | 19.17 | 1.66 |
| Ag2 | 1 | 0.495 0.702 0.265 | 19 | 18.649 | +0.351 | 21.24 | 1.72 |
| Au1 | 1 | 0.022 0.524 0.497 | 19 | 19.092 | -0.092 | 28.56 | 1.90 |
| Au2 | 1 | 0.994 0.644 0.343 | 19 | 19.076 | -0.076 | 25.58 | 1.83 |
| I1 | 1 | 0.126 0.775 0.963 | 7 | 7.508 | -0.508 | 54.90 | 2.36 |
| I2 | 1 | 0.889 0.919 0.389 | 7 | 7.143 | -0.143 | 42.08 | 2.16 |
| I3 | 1 | 0.462 0.756 0.562 | 7 | 7.274 | -0.274 | 46.79 | 2.24 |
| I4 | 1 | 0.602 0.589 0.124 | 7 | 7.366 | -0.366 | 49.95 | 2.28 |
| I5 | 1 | 0.853 0.170 0.054 | 7 | 7.511 | -0.511 | 54.21 | 2.35 |
| I6 | 1 | 0.160 0.145 0.633 | 7 | 7.507 | -0.507 | 52.02 | 2.32 |
| I7 | 1 | 0.580 0.266 0.462 | 7 | 7.274 | -0.274 | 44.64 | 2.20 |
| I8 | 1 | 0.387 0.365 0.887 | 7 | 7.509 | -0.509 | 54.69 | 2.35 |
| I9 | 1 | 0.366 0.003 0.215 | 7 | 7.380 | -0.380 | 47.65 | 2.25 |
| I10 | 1 | 0.640 0.975 0.794 | 7 | 7.509 | -0.509 | 54.39 | 2.35 |
| I11 | 1 | 0.094 0.382 0.283 | 7 | 7.132 | -0.132 | 42.95 | 2.17 |
| I12 | 1 | 0.894 0.558 0.727 | 7 | 7.501 | -0.501 | 54.28 | 2.35 |

For an error bar the charges were found again in r²SCAN with lighter settings: 500 eV, a 3×2×1 mesh, a grid of 80×120×256 points and no rVV10.

```
* Integrated atomic properties
# Integrable properties 1 to 4
# Id   cp   ncp   Name  Z   mult     Volume            Pop             Lap          electrons
  1    1    1      Li   3   --   2.89891547E+01  2.10823680E+00 -6.38091339E-02  2.10831307E+00
  2    2    2      Li   3   --   2.85221502E+01  2.10337429E+00 -2.26246421E-01  2.10435096E+00
  3    3    3      Ag   47  --   1.29638057E+02  4.49120000E+01  1.51226118E+00  1.86315498E+01
  4    4    4      Ag   47  --   1.43163891E+02  4.51223277E+01 -8.42476292E-02  1.86478473E+01
  5    5    5      In   49  --   1.44914375E+02  4.60960317E+01  4.21180755E-01  1.18592854E+01
  6    6    6      In   49  --   1.45139958E+02  4.63787154E+01  1.75934993E+00  1.18594131E+01
  7    7    7      I    53  --   3.70566629E+02  5.17670217E+01  1.25831812E+00  7.50898480E+00
  8    8    8      I    53  --   2.83830832E+02  5.13234406E+01 -1.42522158E-01  7.14435858E+00
  9    9    9      I    53  --   3.15283774E+02  5.29569703E+01 -4.05377831E-01  7.27487151E+00
  10   10   10     I    53  --   3.37038420E+02  5.14229281E+01 -1.96750722E+00  7.36672566E+00
  11   11   11     I    53  --   3.65891508E+02  5.15341740E+01 -8.25236983E-02  7.51240440E+00
  12   12   12     I    53  --   3.51019565E+02  5.21767781E+01  2.16294456E-01  7.50729221E+00
  13   13   13     I    53  --   3.01173359E+02  5.11887047E+01 -8.34518363E-01  7.27592972E+00
  14   14   14     I    53  --   3.69184071E+02  8.42020392E+01  2.09048669E+00  7.50959871E+00
  15   15   15     I    53  --   3.21712349E+02  5.22612350E+01 -5.65331478E-01  7.38189291E+00
  16   16   16     I    53  --   3.67149830E+02  5.76928952E+01 -3.98890580E-01  7.51020503E+00
  17   17   17     I    53  --   2.89574572E+02  5.09723301E+01 -1.87569575E-01  7.13273719E+00
  18   18   18     I    53  --   3.66183096E+02  5.24532129E+01 -1.04457632E+00  7.50101377E+00
  19   19   19     Au   79  --   1.93426381E+02  8.04208739E+01 -1.50632602E+00  1.90904740E+01
  20   20   20     Au   79  --   1.73056655E+02  7.49154567E+01  2.51555288E-01  1.90727525E+01
------------------------------------------------------------------------------------------------
  Sum                            5.02545863E+03  1.00200875E+03  3.48802098E-11  1.92000001E+02
```

critic2 took 5.8 s, reading the grids included, with 16 threads (Intel(R) Xeon(R) Processor).

Then they were found with those settings in the hybrid HSE06.

```
       N       E                     dE             d eps       ncg     rms          rms(c)
DAV:   1    -0.498348267242E+02   -0.49835E+02   -0.25361E+00  1620   0.180E+01    0.583E+00
DAV:   2    -0.498970157587E+02   -0.62189E-01   -0.51675E-01  1740   0.374E+00    0.471E+00
DAV:   3    -0.499001925483E+02   -0.31768E-02   -0.55031E-02  1920   0.145E+00    0.357E+00
DAV:   4    -0.498991114777E+02    0.10811E-02   -0.92846E-03  1650   0.845E-01    0.261E+00
DAV:   5    -0.498986330687E+02    0.47841E-03   -0.18692E-03  1050   0.438E-01    0.191E+00
DAV:   6    -0.498984486381E+02    0.18443E-03   -0.11711E-03   885   0.296E-01    0.147E+00
DAV:   7    -0.498983657934E+02    0.82845E-04   -0.33892E-04   660   0.283E-01    0.111E+00
DAV:   8    -0.498983236102E+02    0.42183E-04   -0.25778E-04   660   0.244E-01    0.834E-01
DAV:   9    -0.498983096063E+02    0.14004E-04   -0.22449E-04   660   0.254E-01    0.634E-01
DAV:  10    -0.498983138204E+02   -0.42140E-05   -0.22036E-04   660   0.230E-01    0.481E-01
DAV:  11    -0.498983254118E+02   -0.11591E-04   -0.19202E-04   660   0.240E-01    0.368E-01
DAV:  12    -0.498983407919E+02   -0.15380E-04   -0.17538E-04   660   0.218E-01    0.285E-01
DAV:  13    -0.498983560420E+02   -0.15250E-04   -0.14937E-04   660   0.220E-01    0.217E-01
DAV:  14    -0.498983705934E+02   -0.14551E-04   -0.13138E-04   660   0.194E-01
   1 F= -.49898371E+02 E0= -.49898371E+02  d E =-.275013E-25
```

```
* Integrated atomic properties
# Integrable properties 1 to 4
# Id   cp   ncp   Name  Z   mult     Volume            Pop             Lap          electrons
  1    1    1      Li   3   --   2.95502447E+01  2.11645467E+00 -1.18968250E-01  2.11620962E+00
  2    2    2      Li   3   --   2.90524412E+01  2.11196212E+00 -2.20260184E-01  2.11260365E+00
  3    3    3      Ag   47  --   1.29956326E+02  4.49256310E+01  1.59314357E+00  1.86446184E+01
  4    4    4      Ag   47  --   1.43261146E+02  4.51340530E+01 -7.01154703E-02  1.86591559E+01
  5    5    5      In   49  --   1.44477208E+02  4.60837393E+01  4.53823570E-01  1.18468272E+01
  6    6    6      In   49  --   1.44738614E+02  4.63670682E+01  1.73414760E+00  1.18477657E+01
  7    7    7      I    53  --   3.70502761E+02  5.17673296E+01  1.07379625E+00  7.50962994E+00
  8    8    8      I    53  --   2.84001522E+02  5.13256171E+01 -1.53904928E-01  7.14602805E+00
  9    9    9      I    53  --   3.15575746E+02  5.29620397E+01 -5.22939140E-01  7.27922238E+00
  10   10   10     I    53  --   3.37303714E+02  5.14255935E+01 -2.03829192E+00  7.36974649E+00
  11   11   11     I    53  --   3.65879663E+02  5.15347073E+01 -1.29344343E-01  7.51323282E+00
  12   12   12     I    53  --   3.51093650E+02  5.21785713E+01  4.55753096E-01  7.50973344E+00
  13   13   13     I    53  --   3.01503345E+02  5.11951309E+01 -9.32942646E-01  7.28151732E+00
  14   14   14     I    53  --   3.69122471E+02  8.42021943E+01  2.13357085E+00  7.51043858E+00
  15   15   15     I    53  --   3.21955313E+02  5.22644451E+01 -5.07024126E-01  7.38525104E+00
  16   16   16     I    53  --   3.67174462E+02  5.76933770E+01 -9.82496212E-02  7.51138887E+00
  17   17   17     I    53  --   2.89756279E+02  5.09745466E+01 -1.08179902E-01  7.13453132E+00
  18   18   18     I    53  --   3.66274916E+02  5.24544335E+01 -8.98285456E-01  7.50323837E+00
  19   19   19     Au   79  --   1.92086615E+02  8.03965812E+01 -1.76927329E+00  1.90665121E+01
  20   20   20     Au   79  --   1.72192191E+02  7.48950306E+01  1.23544355E-01  1.90523496E+01
------------------------------------------------------------------------------------------------
  Sum                            5.02545863E+03  1.00200851E+03 -1.98824152E-11  1.92000001E+02
```

The error bar is the root of the sum of the squares of the two changes in each element's mean. It covers the settings and the choice between these two functionals, and not the choice of how to divide space.

| Element | First run (e) | Lighter settings (e) | HSE06 (e) | ± |
| --- | --- | --- | --- | --- |
| Li | +0.894 | +0.894 | +0.886 | 0.008 |
| In | +1.137 | +1.141 | +1.153 | 0.013 |
| Ag | +0.361 | +0.360 | +0.348 | 0.012 |
| Au | -0.084 | -0.082 | -0.059 | 0.022 |
| I | -0.385 | -0.386 | -0.388 | 0.002 |

Hirshfeld's rule divides space otherwise. It shares the density at each point among the atoms in proportion to their free, neutral densities, and usually gives smaller charges. Here it was applied to the smooth valence density of the first run.

```
* Integrated atomic properties
# Integrable properties 1 to 4
# Id   cp   ncp   Name  Z   mult     Volume            Pop             Lap          electrons
  1    1    1      Li   3   --   1.55276976E+02  2.94956139E+00  1.38061817E+00  2.90891134E+00
  2    2    2      Li   3   --   1.35949742E+02  2.96512674E+00  1.53273579E+00  2.92681174E+00
  3    3    3      Ag   47  --   1.50318765E+02  4.52629223E+01 -1.00491207E-02  1.88695299E+01
  4    4    4      Ag   47  --   1.67157063E+02  4.54364209E+01 -1.19755379E-01  1.88737210E+01
  5    5    5      In   49  --   2.31867628E+02  4.73264348E+01  7.60747052E-01  1.26739870E+01
  6    6    6      In   49  --   2.30990911E+02  4.70936462E+01  6.99613037E-01  1.26591094E+01
  7    7    7      I    53  --   3.17964672E+02  5.14875892E+01 -5.04157458E-01  7.11360660E+00
  8    8    8      I    53  --   2.74090458E+02  5.14577771E+01  3.49345002E-01  7.07755689E+00
  9    9    9      I    53  --   2.90106047E+02  5.15033598E+01  5.82609230E-02  7.08725581E+00
  10   10   10     I    53  --   3.07159861E+02  5.14959183E+01 -1.66200721E-01  7.10471615E+00
  11   11   11     I    53  --   3.14755724E+02  5.15832592E+01 -5.04709612E-01  7.11718226E+00
  12   12   12     I    53  --   3.02988568E+02  5.14058178E+01 -4.99257312E-01  7.11796380E+00
  13   13   13     I    53  --   2.77778197E+02  5.57853618E+01  7.91744246E-02  7.08995369E+00
  14   14   14     I    53  --   3.16544675E+02  5.18993699E+01 -5.10440194E-01  7.11149607E+00
  15   15   15     I    53  --   2.93060770E+02  5.16097993E+01 -1.64704733E-01  7.11927195E+00
  16   16   16     I    53  --   3.15116510E+02  5.14845853E+01 -5.16603156E-01  7.11045120E+00
  17   17   17     I    53  --   2.81439297E+02  5.13401354E+01  3.68753528E-01  7.07550677E+00
  18   18   18     I    53  --   3.14696689E+02  5.13148567E+01 -5.07676118E-01  7.10773302E+00
  19   19   19     Au   79  --   1.80891072E+02  7.86201863E+01 -9.68682045E-01  1.89183382E+01
  20   20   20     Au   79  --   1.67305005E+02  7.63022207E+01 -7.57012083E-01  1.89368968E+01
------------------------------------------------------------------------------------------------
  Sum                            5.02545863E+03  9.68324349E+02 -4.12189172E-10  1.92000000E+02
```

critic2 took 16.7 s, reading the grids included, with 16 threads (AMD EPYC).

| Element | Valence | Mean N | Hirshfeld charge (e) | Bader charge (e) |
| --- | --- | --- | --- | --- |
| Li | 3 | 2.918 | +0.082 | +0.894 |
| In | 13 | 12.667 | +0.333 | +1.137 |
| Ag | 19 | 18.872 | +0.128 | +0.361 |
| Au | 19 | 18.928 | +0.072 | -0.084 |
| I | 7 | 7.103 | -0.103 | -0.385 |

The nominal charges are oxidation states that were assumed with the composition, and not calculated, so they need not be this structure's. Against them the mean Bader charges are Li +0.89 for +1 (89%), In +1.14 for +3 (38%), Ag +0.36 for +1 (36%), Au -0.08 for +1 (the opposite sign) and I -0.38 for -1 (38%).

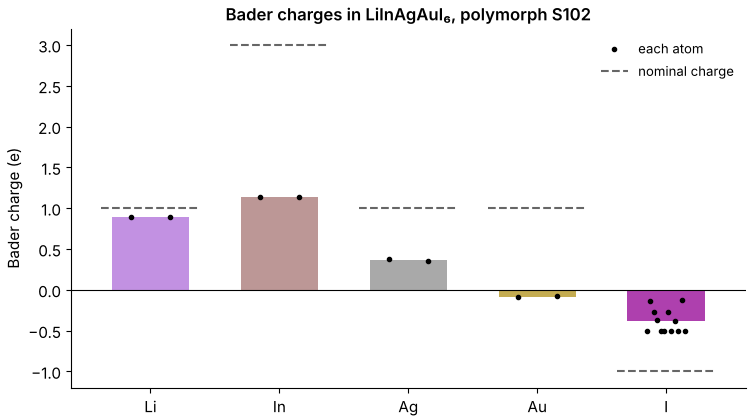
The Bader charge of each atom (dots) and each element's mean (bars), with the assumed nominal charges (dashed).

Neighbours are pairs with no third atom in the sphere that they span, and within 1.2 times either atom's nearest distance, with each distance scaled by the two covalent radii. A contact with under a fifth of the density of the densest one between the same elements is left out, as is one whose line dips twice. Along each pair's straight line the density of all electrons was interpolated, and its least value found. That lies close to the bond critical point of an unbent bond. It is low where closed shells touch, and higher where electrons are shared. Its place divides the distance into two radii.

| Pair | Distance (Å) | In the cell | Least density (e/Å³) | First radius (Å) | Second radius (Å) |
| --- | --- | --- | --- | --- | --- |
| Au1–I3 | 2.581 | 1 | 0.561 | 1.26 | 1.32 |
| Au1–I7 | 2.584 | 1 | 0.558 | 1.27 | 1.32 |
| Au2–I11 | 2.591 | 1 | 0.554 | 1.27 | 1.32 |
| Au2–I2 | 2.594 | 1 | 0.549 | 1.27 | 1.32 |
| In2–I12 | 2.745 | 1 | 0.395 | 1.26 | 1.48 |
| In1–I4 | 2.746 | 1 | 0.396 | 1.26 | 1.48 |
| In2–I6 | 2.748 | 1 | 0.393 | 1.26 | 1.48 |
| In1–I9 | 2.750 | 1 | 0.392 | 1.27 | 1.49 |
| In1–I1 | 2.751 | 1 | 0.390 | 1.27 | 1.49 |
| In2–I8 | 2.751 | 1 | 0.390 | 1.27 | 1.49 |
| In2–I10 | 2.757 | 1 | 0.386 | 1.27 | 1.49 |
| In1–I5 | 2.759 | 1 | 0.385 | 1.27 | 1.49 |
| Ag2–I11 | 2.879 | 1 | 0.279 | 1.35 | 1.53 |
| Ag2–I4 | 2.905 | 1 | 0.266 | 1.34 | 1.57 |
| Ag2–I9 | 2.912 | 1 | 0.261 | 1.34 | 1.57 |
| Ag2–I2 | 2.930 | 1 | 0.254 | 1.35 | 1.58 |
| Ag1–I7 | 2.938 | 1 | 0.249 | 1.35 | 1.59 |
| Ag1–I2 | 2.984 | 1 | 0.231 | 1.37 | 1.61 |
| Ag1–I3 | 2.992 | 1 | 0.227 | 1.38 | 1.62 |
| Ag1–I11 | 3.036 | 1 | 0.211 | 1.40 | 1.64 |
| Au1–Au2 | 3.046 | 1 | 0.201 | 1.52 | 1.52 |
| Ag1–Au2 | 2.997 | 1 | 0.189 | 1.44 | 1.56 |
| Ag2–Au2 | 3.009 | 1 | 0.186 | 1.44 | 1.56 |
| Ag1–Au1 | 3.013 | 1 | 0.182 | 1.45 | 1.57 |
| Ag1–Au2 | 3.046 | 1 | 0.173 | 1.46 | 1.58 |
| Ag2–Au2 | 3.112 | 1 | 0.157 | 1.49 | 1.62 |
| Ag1–Au1 | 3.156 | 1 | 0.144 | 1.51 | 1.64 |
| Ag1–Ag2 | 2.999 | 1 | 0.158 | 1.50 | 1.50 |
| Li2–I12 | 2.778 | 1 | 0.090 | 0.86 | 1.92 |
| Li1–I5 | 2.779 | 1 | 0.092 | 0.86 | 1.92 |
| Li2–I6 | 2.782 | 1 | 0.089 | 0.86 | 1.92 |
| Li1–I10 | 2.789 | 1 | 0.090 | 0.86 | 1.92 |
| Li1–I1 | 2.791 | 1 | 0.090 | 0.87 | 1.93 |
| Li1–I8 | 2.794 | 1 | 0.089 | 0.87 | 1.93 |
| Li2–I3 | 2.816 | 1 | 0.084 | 0.87 | 1.94 |
| Li2–I7 | 2.852 | 1 | 0.077 | 0.88 | 1.97 |

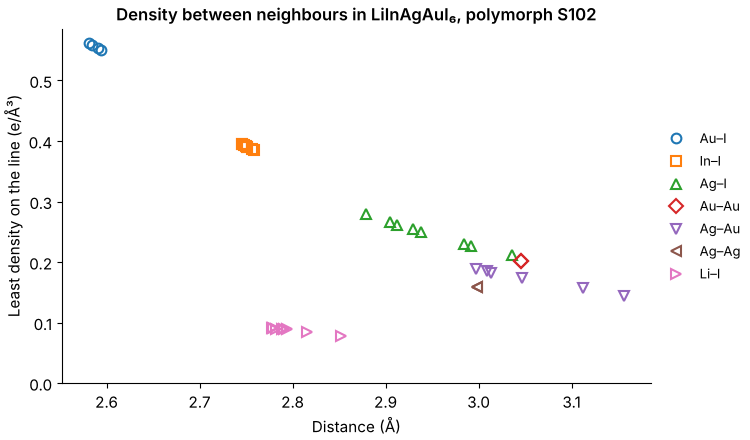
The least electron density on the straight line between each pair of neighbours, against their distance.

This is the density in e/Å³ along the densest contact of each pair of elements, against the share of the way from the first atom to the second.

| Share | Au–I, 2.58 Å | In–I, 2.75 Å | Ag–I, 2.88 Å | Au–Au, 3.05 Å | Ag–Au, 3.00 Å | Ag–Ag, 3.00 Å | Li–I, 2.78 Å |
| --- | --- | --- | --- | --- | --- | --- | --- |
| 0.15 | 27.7 | 19.6 | 15.1 | 16.2 | 14 | 14 | 1.21 |
| 0.20 | 11.4 | 8.96 | 7.39 | 6.72 | 6.37 | 6.36 | 0.35 |
| 0.25 | 5.23 | 3.41 | 3.01 | 2.81 | 2.5 | 2.5 | 0.131 |
| 0.30 | 2.42 | 1.37 | 1.25 | 1.25 | 1.03 | 1.03 | 0.0916 |
| 0.35 | 1.24 | 0.677 | 0.595 | 0.611 | 0.482 | 0.477 | 0.104 |
| 0.40 | 0.764 | 0.45 | 0.352 | 0.342 | 0.273 | 0.264 | 0.138 |
| 0.45 | 0.593 | 0.396 | 0.282 | 0.232 | 0.199 | 0.18 | 0.193 |
| 0.50 | 0.563 | 0.419 | 0.294 | 0.201 | 0.193 | 0.158 | 0.274 |
| 0.55 | 0.616 | 0.493 | 0.362 | 0.233 | 0.242 | 0.183 | 0.389 |
| 0.60 | 0.742 | 0.623 | 0.488 | 0.344 | 0.368 | 0.268 | 0.556 |
| 0.65 | 0.983 | 0.835 | 0.693 | 0.613 | 0.657 | 0.483 | 0.801 |
| 0.70 | 1.57 | 1.27 | 1.07 | 1.25 | 1.33 | 1.03 | 1.25 |
| 0.75 | 3.54 | 2.63 | 2.12 | 2.81 | 3 | 2.5 | 2.52 |
| 0.80 | 10.5 | 7.85 | 6.25 | 6.73 | 7.13 | 6.35 | 7.41 |
| 0.85 | 28.2 | 24 | 20.8 | 16.2 | 17.1 | 13.9 | 23.2 |

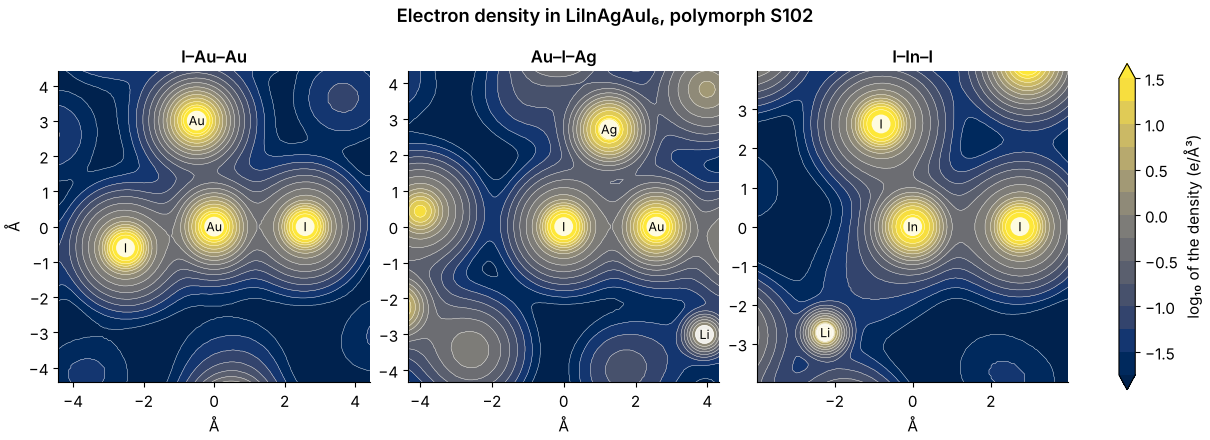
The density of all electrons in planes through I–Au–Au, Au–I–Ag and I–In–I, with contours a quarter of a decade apart. Atoms within 0.35 Å of a plane are labelled.

The electron localisation function, ELF, is near 1 where electrons pair, 0.5 in a uniform gas, and near 0 between closed shells. It was found from the smooth valence orbitals on a grid of 32×50×112 points, so it is only qualitative near a nucleus, and means nothing inside the cores. These are its values along the same lines.

| Share | Au–I | In–I | Ag–I | Au–Au | Ag–Au | Ag–Ag | Li–I |
| --- | --- | --- | --- | --- | --- | --- | --- |
| 0.25 | 0.54 | 0.17 | 0.53 | 0.53 | 0.51 | 0.51 | 0.00 |
| 0.30 | 0.42 | 0.23 | 0.37 | 0.44 | 0.36 | 0.36 | 0.02 |
| 0.35 | 0.30 | 0.22 | 0.21 | 0.34 | 0.23 | 0.23 | 0.20 |
| 0.40 | 0.25 | 0.23 | 0.14 | 0.26 | 0.15 | 0.16 | 0.61 |
| 0.45 | 0.32 | 0.39 | 0.17 | 0.17 | 0.11 | 0.12 | 0.82 |
| 0.50 | 0.50 | 0.63 | 0.34 | 0.14 | 0.14 | 0.10 | 0.87 |
| 0.55 | 0.68 | 0.77 | 0.61 | 0.18 | 0.21 | 0.12 | 0.89 |
| 0.60 | 0.77 | 0.82 | 0.77 | 0.26 | 0.28 | 0.17 | 0.90 |
| 0.65 | 0.79 | 0.82 | 0.82 | 0.35 | 0.35 | 0.24 | 0.90 |
| 0.70 | 0.77 | 0.80 | 0.83 | 0.44 | 0.44 | 0.36 | 0.88 |
| 0.75 | 0.72 | 0.76 | 0.81 | 0.53 | 0.54 | 0.51 | 0.85 |

| Pair | Mean ELF where the density is least |
| --- | --- |
| Au–I | 0.46 |
| In–I | 0.43 |
| Ag–I | 0.18 |
| Au–Au | 0.14 |
| Ag–Au | 0.11 |
| Ag–Ag | 0.10 |
| Li–I | 0.03 |

Its maxima above 0.6 that lie over 0.45 Å from every nucleus mark bonding pairs, lone pairs, or the closed outer shell of an anion or a cation. One this close to a heavy atom can lie inside its core. In a void with almost no density the function is unreliable. Those over 0.5 Å beyond the nearest atom's covalent radius aren't listed. This is the highest beside each site.

| Nearest site | ELF | Fractional position | Distance (Å) | Next nearest | Its distance (Å) |
| --- | --- | --- | --- | --- | --- |
| I4 | 0.92 | 0.438 0.580 0.089 | 0.98 | In1 | 3.14 |
| I3 | 0.92 | 0.438 0.860 0.545 | 0.96 | Au1 | 2.93 |
| I9 | 0.92 | 0.531 0.060 0.196 | 0.97 | In1 | 3.14 |
| I8 | 0.92 | 0.375 0.480 0.902 | 0.99 | In2 | 3.11 |
| I7 | 0.92 | 0.562 0.220 0.411 | 0.98 | Au1 | 3.05 |
| I11 | 0.92 | 0.094 0.300 0.321 | 1.00 | Ag1 | 2.91 |
| I10 | 0.92 | 0.656 0.880 0.759 | 1.01 | In2 | 3.13 |
| I12 | 0.92 | 0.812 0.580 0.768 | 0.96 | In2 | 3.10 |
| I5 | 0.92 | 0.000 0.260 0.089 | 1.01 | In1 | 3.08 |
| I1 | 0.92 | 0.000 0.660 0.946 | 0.97 | In1 | 3.15 |
| I2 | 0.92 | 0.969 0.000 0.357 | 0.95 | Au2 | 2.95 |
| I6 | 0.92 | 0.250 0.060 0.652 | 1.01 | In2 | 3.12 |
| Au2 | 0.64 | 0.938 0.600 0.321 | 0.51 | I11 | 2.30 |
| Au1 | 0.64 | 0.000 0.460 0.500 | 0.51 | I7 | 2.28 |
| Ag1 | 0.62 | 0.469 0.620 0.438 | 0.52 | I3 | 2.49 |
| Ag2 | 0.62 | 0.469 0.760 0.259 | 0.54 | I9 | 2.37 |

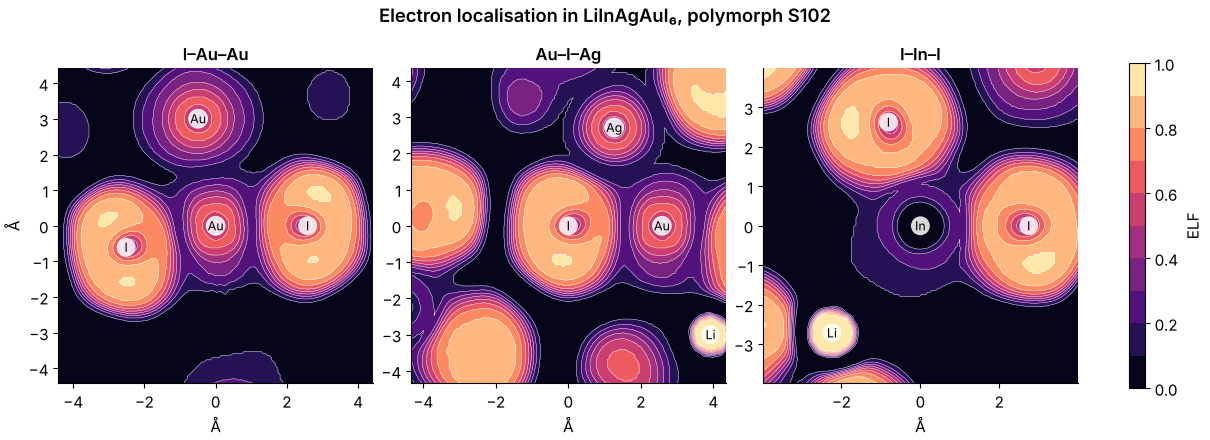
The electron localisation function of the valence electrons in planes through I–Au–Au, Au–I–Ag and I–In–I. Atoms within 0.35 Å of a plane are labelled, and values inside their cores mean nothing. Any specks or ragged edges where the density is low are numerical noise.

VASP averages an electron's electrostatic energy in the smooth density over a small sphere round each nucleus. Between atoms of one element, a lower energy tends to bind the core electrons more tightly. It isn't a core level, which also feels exchange and correlation, and the true shape of the atom's own shells inside its sphere. So calculated core levels can split by more or less. These are VASP's values in eV, with the atoms in order of atomic number.

```
 average (electrostatic) potential at core
       1 -43.6180       2 -43.7819       3 -96.6255       4 -96.4997       5 -82.1949
       6 -82.1949       7 -98.0854       8 -98.5522       9 -98.3855      10 -98.2902
      11 -98.1054      12 -98.1870      13 -98.4620      14 -98.0908      15 -98.2827
      16 -98.1031      17 -98.5272      18 -98.1883      19 -96.7856      20 -96.9827
```

| Site | Energy at the core (eV) | Below the element's mean (eV) | Madelung potential of the Bader charges (V) | Of the nominal charges (V) |
| --- | --- | --- | --- | --- |
| Li1 | -43.618 | -0.08 | -5.32 | -6.99 |
| Li2 | -43.782 | +0.08 | -5.46 | -6.62 |
| In1 | -82.195 | 0.00 | -7.01 | -18.19 |
| In2 | -82.195 | 0.00 | -6.80 | -18.31 |
| Ag1 | -96.626 | +0.06 | -2.51 | -3.34 |
| Ag2 | -96.500 | -0.06 | -2.63 | -4.90 |
| Au1 | -96.786 | -0.10 | +0.96 | -4.62 |
| Au2 | -96.983 | +0.10 | +0.47 | -3.55 |
| I1 | -98.085 | -0.19 | +4.60 | +8.53 |
| I2 | -98.552 | +0.28 | +0.23 | +6.77 |
| I3 | -98.385 | +0.11 | +1.91 | +7.11 |
| I4 | -98.290 | +0.02 | +2.96 | +8.97 |
| I5 | -98.105 | -0.17 | +4.61 | +8.34 |
| I6 | -98.187 | -0.08 | +4.73 | +8.44 |
| I7 | -98.462 | +0.19 | +1.82 | +6.83 |
| I8 | -98.091 | -0.18 | +4.67 | +8.50 |
| I9 | -98.283 | +0.01 | +3.02 | +8.69 |
| I10 | -98.103 | -0.17 | +4.69 | +8.29 |
| I11 | -98.527 | +0.26 | +0.23 | +7.23 |
| I12 | -98.188 | -0.08 | +4.73 | +8.80 |

The Madelung potentials are Ewald sums over point charges at the other nuclei. A higher one binds electrons more tightly, but it leaves out the atom's own charge and the shapes of its neighbours, so it need not follow small shifts. Their energy, E = ½ Σ qV, is -1.12 eV per atom with the Bader charges and -5.90 with the nominal ones.

## Thermal expansion and heat capacity of polymorph S102

The phonons here are calculated in the learned interatomic potential that was used for the structure search.

A harmonic crystal doesn't expand. A real one does because its frequencies change with strain, so that straining it can lower the phonons' free energy at the cost of some elastic energy. Two routes are taken. The first expands to first order about the static structure, which gives every direction. The second finds the least of the free energy over several volumes, which also gives the bulk modulus against temperature, but it keeps the static shape of the cell at each volume. Neither includes the change of frequency that the phonons' own amplitudes bring.

### Polymorph S102

The structure (P1, 20 atoms) was taken from DFT and relaxed again in the learned potential, since phonons need a structure at rest in the forces that are used. Its volume went from 37.235 to 36.495 Å³ per atom, a change of −2.0%, and the furthest that an atom moved within the cell was 0.464 Å. The conventional cell is then a = 6.065, b = 7.506 and c = 17.842 Å, with α = 91.9°, β = 100.1° and γ = 113.3°.

The force constants come from moving each of the 20 atoms of the primitive cell by ±0.02 Å along three axes, in a supercell of 160 atoms whose shortest repeat is 18.3 Å. On a mesh of 14×12×4 wave vectors, which avoids Γ, the frequencies reach 10.12 THz and average 2.98 THz. The lowest is 0.04 THz, so none is imaginary.

The mesh's modes are spread as follows, per atom of the crystal. Each mode is divided among the elements by their shares of its kinetic energy.

| Frequency (THz) | All | Li | Ag | In | I | Au |
| --- | --- | --- | --- | --- | --- | --- |
| 0.00 to 0.34 | 0.0189 | 0.0001 | 0.0019 | 0.0017 | 0.0119 | 0.0032 |
| 0.34 to 0.67 | 0.1996 | 0.0013 | 0.0224 | 0.0171 | 0.1267 | 0.0321 |
| 0.67 to 1.01 | 0.4359 | 0.0033 | 0.0472 | 0.0341 | 0.2898 | 0.0615 |
| 1.01 to 1.35 | 0.4048 | 0.0021 | 0.0446 | 0.0204 | 0.2710 | 0.0667 |
| 1.35 to 1.69 | 0.3305 | 0.0017 | 0.0282 | 0.0218 | 0.2092 | 0.0696 |
| 1.69 to 2.02 | 0.1604 | 0.0013 | 0.0060 | 0.0163 | 0.1284 | 0.0083 |
| 2.02 to 2.36 | 0.1500 | 0.0004 | 0.0188 | 0.0105 | 0.1191 | 0.0013 |
| 2.36 to 2.70 | 0.1000 | 0.0001 | 0.0216 | 0.0039 | 0.0725 | 0.0020 |
| 2.70 to 3.04 | 0.1841 | 0.0002 | 0.0517 | 0.0009 | 0.1298 | 0.0015 |
| 3.04 to 3.37 | 0.0159 | 0.0000 | 0.0028 | 0.0001 | 0.0129 | 0.0002 |
| 3.37 to 3.71 | 0.0972 | 0.0001 | 0.0482 | 0.0002 | 0.0476 | 0.0012 |
| 3.71 to 4.05 | 0.0028 | 0.0000 | 0.0015 | 0.0000 | 0.0013 | 0.0000 |
| 4.05 to 4.39 | 0.1000 | 0.0001 | 0.0009 | 0.0000 | 0.0990 | 0.0000 |
| 4.39 to 4.72 | 0.1000 | 0.0002 | 0.0034 | 0.0001 | 0.0962 | 0.0002 |
| 5.06 to 5.40 | 0.1000 | 0.0067 | 0.0000 | 0.0515 | 0.0418 | 0.0000 |
| 5.40 to 5.74 | 0.1067 | 0.0018 | 0.0001 | 0.0606 | 0.0441 | 0.0001 |
| 5.74 to 6.07 | 0.0933 | 0.0009 | 0.0001 | 0.0543 | 0.0377 | 0.0003 |
| 6.07 to 6.41 | 0.1000 | 0.0006 | 0.0006 | 0.0005 | 0.0468 | 0.0514 |
| 7.09 to 7.42 | 0.0143 | 0.0133 | 0.0000 | 0.0001 | 0.0007 | 0.0001 |
| 7.42 to 7.76 | 0.0845 | 0.0771 | 0.0001 | 0.0022 | 0.0052 | 0.0001 |
| 7.76 to 8.10 | 0.0512 | 0.0449 | 0.0000 | 0.0024 | 0.0039 | 0.0000 |
| 8.10 to 8.44 | 0.0185 | 0.0176 | 0.0000 | 0.0002 | 0.0007 | 0.0000 |
| 8.44 to 8.77 | 0.0315 | 0.0302 | 0.0000 | 0.0002 | 0.0011 | 0.0000 |
| 9.11 to 9.45 | 0.0500 | 0.0478 | 0.0000 | 0.0004 | 0.0018 | 0.0000 |
| 9.79 to 10.12 | 0.0500 | 0.0485 | 0.0000 | 0.0007 | 0.0009 | 0.0000 |

#### Heat capacity and entropy

With x = hν/kT, a mode adds k·x²eˣ/(eˣ − 1)² to the heat capacity, k[x/(eˣ − 1) − ln(1 − e⁻ˣ)] to the entropy, and hν/2 + kT ln(1 − e⁻ˣ) to the free energy. These are averaged over the mesh, and given per atom. The mean square frequency is 15.02 THz², which corresponds to a Debye temperature of (h/k)·√(5⟨ν²⟩/3) = 240 K.

| T (K) | Free energy (meV) | Energy (meV) | Entropy (k) | Cv (k) | Cv (J/(g K)) |
| --- | --- | --- | --- | --- | --- |
| 0 | 18.49 | 18.49 | 0.0000 | 0.0000 | 0.0000 |
| 30 | 17.51 | 20.12 | 1.0084 | 1.3363 | 0.0935 |
| 40 | 16.46 | 21.40 | 1.4332 | 1.6157 | 0.1131 |
| 50 | 15.05 | 22.88 | 1.8175 | 1.8280 | 0.1279 |
| 75 | 10.23 | 27.26 | 2.6351 | 2.2005 | 0.1540 |
| 100 | 3.81 | 32.27 | 3.3029 | 2.4360 | 0.1705 |
| 125 | −3.93 | 37.69 | 3.8640 | 2.5887 | 0.1812 |
| 150 | −12.78 | 43.39 | 4.3456 | 2.6903 | 0.1883 |
| 200 | −33.28 | 55.26 | 5.1378 | 2.8095 | 0.1966 |
| 250 | −56.83 | 67.52 | 5.7722 | 2.8724 | 0.2010 |
| 300 | −82.87 | 79.98 | 6.2994 | 2.9090 | 0.2036 |
| 350 | −111.01 | 92.57 | 6.7497 | 2.9320 | 0.2052 |
| 400 | −140.95 | 105.24 | 7.1423 | 2.9473 | 0.2063 |
| 450 | −172.49 | 117.96 | 7.4901 | 2.9580 | 0.2070 |
| 500 | −205.45 | 130.72 | 7.8022 | 2.9657 | 0.2076 |
| 600 | −275.09 | 156.33 | 8.3439 | 2.9759 | 0.2083 |
| 700 | −349.02 | 182.00 | 8.8031 | 2.9821 | 0.2087 |
| 800 | −426.63 | 207.71 | 9.2016 | 2.9862 | 0.2090 |
| 900 | −507.47 | 233.46 | 9.5535 | 2.9889 | 0.2092 |
| 1000 | −591.18 | 259.23 | 9.8685 | 2.9910 | 0.2093 |

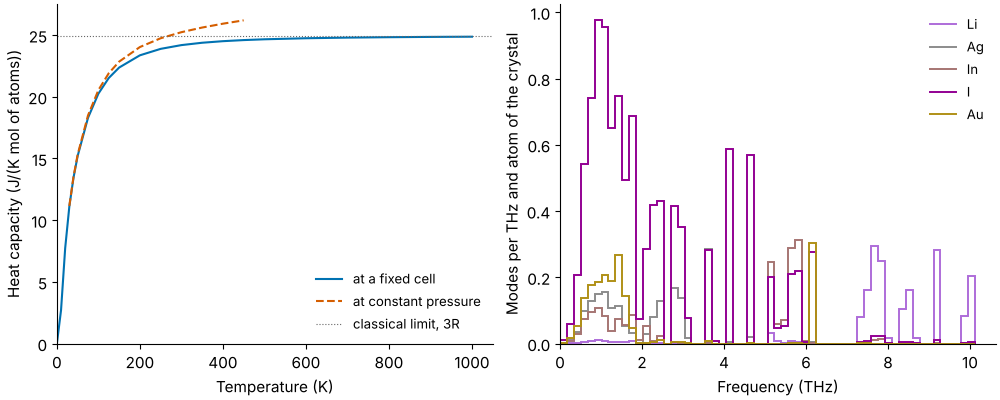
The lattice's heat capacity in S102 (left), and the density of the phonons from which it comes, divided among the elements by their shares of each mode's kinetic energy (right). The curve at constant pressure ends before the strain from warming passes 1.7% in the mean or 3% in one direction.

#### Stiffness

The cell was strained by ±0.6% in each of the six Voigt directions, with shears as engineering strains, and its atoms were relaxed each time. x, y and z are the Cartesian axes in which the conventional cell's unit vectors are a = (1.000, −0.002, −0.005), b = (−0.394, 0.919, −0.010), c = (−0.170, −0.098, 0.981). Stresses are in GPa, and positive in tension.

| Strain | xx | yy | zz | yz | xz | xy | Energy (meV/atom) | Largest shift (Å) |
| --- | --- | --- | --- | --- | --- | --- | --- | --- |
| +xx | 0.087 | 0.063 | 0.049 | 0.004 | 0.002 | 0.000 | 0.060 | 0.011 |
| −xx | −0.091 | −0.068 | −0.053 | −0.005 | −0.003 | 0.000 | 0.062 | 0.011 |
| +yy | 0.064 | 0.085 | 0.039 | −0.006 | −0.001 | −0.002 | 0.059 | 0.011 |
| −yy | −0.068 | −0.091 | −0.041 | 0.008 | 0.001 | 0.002 | 0.062 | 0.011 |
| +zz | 0.050 | 0.039 | 0.104 | −0.002 | 0.001 | 0.000 | 0.072 | 0.014 |
| −zz | −0.052 | −0.041 | −0.113 | 0.001 | −0.001 | 0.000 | 0.076 | 0.013 |
| +yz | 0.004 | −0.007 | −0.002 | 0.032 | −0.001 | 0.000 | 0.022 | 0.007 |
| −yz | −0.005 | 0.007 | 0.001 | −0.032 | 0.001 | 0.001 | 0.022 | 0.006 |
| +xz | 0.002 | −0.002 | 0.001 | −0.001 | 0.035 | 0.011 | 0.024 | 0.013 |
| −xz | −0.003 | 0.001 | −0.002 | 0.001 | −0.035 | −0.011 | 0.024 | 0.013 |
| +xy | −0.001 | −0.003 | −0.001 | −0.001 | 0.011 | 0.056 | 0.038 | 0.009 |
| −xy | −0.001 | 0.001 | −0.001 | 0.000 | −0.011 | −0.056 | 0.038 | 0.009 |

Each column of the stiffness is the difference between two such stresses over 0.012. So C₁₁ = (0.087 − (−0.091))/0.012 = 14.8 GPa. Making the matrix symmetric and giving it the relaxed structure's symmetry changes no entry by more than 0.1 GPa.

| C (GPa) | xx | yy | zz | yz | xz | xy |
| --- | --- | --- | --- | --- | --- | --- |
| xx | 14.8 | 11.0 | 8.5 | 0.7 | 0.4 | 0.0 |
| yy | 11.0 | 14.7 | 6.7 | −1.2 | −0.2 | −0.3 |
| zz | 8.5 | 6.7 | 18.1 | −0.3 | 0.2 | 0.0 |
| yz | 0.7 | −1.2 | −0.3 | 5.3 | −0.2 | −0.1 |
| xz | 0.4 | −0.2 | 0.2 | −0.2 | 5.8 | 1.8 |
| xy | 0.0 | −0.3 | 0.0 | −0.1 | 1.8 | 9.3 |

Its least eigenvalue is 2.8 GPa, so it resists every strain. Its inverse is the compliance S, and one over the sum of S's upper left nine entries is the static bulk modulus under even pressure, 11.0 GPa.

#### Grüneisen parameters

The force constants were calculated again in each of the twelve strained cells. A mode with eigenvector e and angular frequency ω then has γᵢ = −⟨e|∂D/∂εᵢ|e⟩/(2ω²) = −∂ln ω/∂εᵢ, where D is the dynamical matrix, and its volume parameter is the mean of γ along x, y and z. The optical modes at Γ are these. Modes within 0.005 THz share their mean. No separate long-range electric term is added to the phonons, so the splitting of longitudinal from transverse optical modes is missing at Γ and rough near it.

| Mode | THz | Mostly | γ xx | γ yy | γ zz | γ volume |
| --- | --- | --- | --- | --- | --- | --- |
| 4 | 0.50 | I 68% | 2.19 | 2.44 | 3.14 | 2.59 |
| 5 | 0.54 | I 72% | 2.99 | 2.78 | 3.61 | 3.12 |
| 6 | 0.57 | I 60% | 2.34 | 2.11 | 1.75 | 2.07 |
| 7 | 0.65 | I 63% | 2.04 | 2.34 | 1.43 | 1.94 |
| 8 | 0.83 | I 73% | 1.63 | 2.69 | 3.10 | 2.48 |
| 9 | 0.87 | I 62% | 1.94 | 1.68 | 2.09 | 1.90 |
| 10 | 0.88 | I 58% | 1.94 | 1.68 | 2.09 | 1.90 |
| 11 | 0.90 | I 69% | 1.72 | 1.15 | 4.95 | 2.61 |
| 12 | 0.96 | I 75% | 0.76 | 2.47 | 1.95 | 1.73 |
| 13 | 1.07 | I 59% | 0.94 | 2.16 | 0.64 | 1.24 |
| 14 | 1.09 | I 73% | 2.52 | 2.13 | 2.25 | 2.30 |
| 15 | 1.10 | I 51% | 1.56 | 1.95 | 1.32 | 1.61 |
| 16 | 1.14 | I 71% | 2.90 | 1.80 | 2.16 | 2.28 |
| 17 | 1.20 | I 55% | 0.66 | 2.15 | 0.90 | 1.24 |
| 18 | 1.24 | I 74% | 2.13 | 2.07 | 2.18 | 2.12 |
| 19 | 1.28 | I 44% | 2.85 | 2.11 | −0.15 | 1.60 |
| 20 | 1.31 | I 91% | 2.77 | 1.63 | 1.47 | 1.96 |
| 21 | 1.38 | Au 64% | −0.14 | 0.35 | 2.00 | 0.74 |
| 22 | 1.40 | I 77% | 1.80 | 1.13 | 1.61 | 1.51 |
| 23 | 1.47 | I 59% | 1.40 | 1.05 | 1.59 | 1.35 |
| 24 | 1.50 | I 60% | 1.87 | 1.30 | 0.61 | 1.26 |
| 25 | 1.52 | I 82% | 1.55 | 1.00 | 1.18 | 1.25 |
| 26 | 1.59 | I 87% | 1.71 | 1.09 | 1.02 | 1.27 |
| 27 | 1.61 | I 84% | 1.64 | 1.08 | 1.03 | 1.25 |
| 28 | 1.65 | I 76% | 0.70 | 0.78 | 0.59 | 0.69 |
| 29 | 1.68 | I 52% | 2.33 | 1.91 | 0.38 | 1.54 |
| 30 | 1.73 | I 77% | 1.05 | 1.25 | 0.71 | 1.00 |
| 31 | 1.78 | I 72% | 0.80 | 1.06 | 0.29 | 0.72 |
| 32 | 2.09 | I 80% | 0.35 | 0.41 | 0.50 | 0.42 |
| 33 | 2.22 | I 95% | 0.96 | 1.02 | 0.82 | 0.93 |
| 34 | 2.30 | I 71% | 0.94 | 1.17 | −0.36 | 0.58 |
| 35 | 2.37 | I 79% | 0.47 | 0.71 | 0.81 | 0.66 |
| 36 | 2.44 | I 70% | 0.35 | 0.85 | 1.20 | 0.80 |
| 37 | 2.73 | I 75% | 2.01 | 1.17 | 0.82 | 1.33 |
| 38 | 2.76 | I 68% | 1.60 | 1.76 | 0.48 | 1.28 |
| 39 | 2.90 | I 67% | 0.68 | 0.85 | 0.86 | 0.80 |
| 40 | 2.99 | I 75% | 1.05 | 1.08 | 0.80 | 0.98 |
| 41 | 3.60 | I 50% | −0.56 | 0.25 | 0.84 | 0.18 |
| 42 | 3.71 | Ag 52% | 0.21 | 0.73 | 0.88 | 0.61 |
| 43 | 4.13 | I 100% | 0.25 | 0.30 | 0.27 | 0.27 |
| 44 | 4.13 | I 100% | 0.25 | 0.30 | 0.27 | 0.27 |
| 45 | 4.64 | I 97% | 0.55 | 0.28 | 0.24 | 0.36 |
| 46 | 4.69 | I 95% | 0.53 | 0.34 | 0.26 | 0.38 |
| 47 | 5.15 | In 51% | 0.14 | 0.34 | 0.38 | 0.29 |
| 48 | 5.17 | In 51% | 0.15 | 0.33 | 0.44 | 0.31 |
| 49 | 5.59 | In 57% | 0.35 | 0.23 | 0.08 | 0.22 |
| 50 | 5.67 | In 56% | 0.32 | 0.35 | 0.55 | 0.41 |
| 51 | 5.70 | In 58% | 0.27 | 0.24 | 0.29 | 0.27 |
| 52 | 5.94 | In 60% | 0.24 | 0.22 | −0.02 | 0.15 |
| 53 | 6.13 | Au 51% | 0.49 | 0.26 | 0.17 | 0.31 |
| 54 | 6.16 | Au 51% | 0.48 | 0.27 | 0.13 | 0.29 |
| 55 | 7.34 | Li 93% | −0.05 | 0.79 | 1.26 | 0.67 |
| 56 | 7.63 | Li 90% | 0.79 | 1.18 | 1.94 | 1.30 |
| 57 | 7.72 | Li 89% | 1.07 | 0.59 | 1.33 | 1.00 |
| 58 | 8.54 | Li 96% | 1.15 | 0.48 | 0.60 | 0.74 |
| 59 | 9.15 | Li 95% | 0.89 | 0.87 | 1.27 | 1.01 |
| 60 | 10.13 | Li 97% | 0.68 | 0.74 | 1.10 | 0.84 |

Over the whole mesh, with the branches numbered by frequency at each wave vector:

| Branch | Range (THz) | Mean γ | Its standard deviation | Heat capacity at 300 K (k) | Mostly |
| --- | --- | --- | --- | --- | --- |
| 1 | 0.04 to 0.58 | 1.93 | 0.72 | 0.991 | I 63% |
| 2 | 0.10 to 0.64 | 2.07 | 0.59 | 0.999 | I 63% |
| 3 | 0.20 to 0.68 | 2.33 | 0.59 | 0.999 | I 64% |
| 4 | 0.36 to 0.71 | 2.36 | 0.43 | 0.999 | I 63% |
| 5 | 0.40 to 0.76 | 2.26 | 0.52 | 0.999 | I 63% |
| 6 | 0.57 to 0.78 | 2.06 | 0.48 | 0.999 | I 64% |
| 7 | 0.66 to 0.82 | 2.10 | 0.47 | 0.999 | I 65% |
| 8 | 0.72 to 0.86 | 2.08 | 0.40 | 0.999 | I 66% |
| 9 | 0.78 to 0.89 | 2.04 | 0.35 | 0.998 | I 65% |
| 10 | 0.84 to 0.93 | 2.10 | 0.30 | 0.998 | I 66% |
| 11 | 0.88 to 0.97 | 1.98 | 0.30 | 0.998 | I 68% |
| 12 | 0.90 to 1.00 | 1.98 | 0.26 | 0.998 | I 69% |
| 13 | 0.93 to 1.07 | 1.89 | 0.25 | 0.998 | I 70% |
| 14 | 0.97 to 1.10 | 1.87 | 0.27 | 0.998 | I 68% |
| 15 | 1.01 to 1.13 | 1.86 | 0.21 | 0.998 | I 69% |
| 16 | 1.05 to 1.16 | 1.85 | 0.23 | 0.997 | I 70% |
| 17 | 1.09 to 1.20 | 1.74 | 0.26 | 0.997 | I 67% |
| 18 | 1.11 to 1.23 | 1.75 | 0.23 | 0.997 | I 65% |
| 19 | 1.15 to 1.29 | 1.70 | 0.28 | 0.997 | I 65% |
| 20 | 1.20 to 1.33 | 1.56 | 0.28 | 0.997 | I 63% |
| 21 | 1.24 to 1.38 | 1.28 | 0.29 | 0.996 | I 61% |
| 22 | 1.29 to 1.42 | 1.20 | 0.29 | 0.996 | I 65% |
| 23 | 1.33 to 1.47 | 1.21 | 0.23 | 0.996 | I 67% |
| 24 | 1.36 to 1.52 | 1.26 | 0.20 | 0.996 | I 62% |
| 25 | 1.41 to 1.55 | 1.16 | 0.25 | 0.995 | I 66% |
| 26 | 1.47 to 1.60 | 1.18 | 0.15 | 0.995 | I 67% |
| 27 | 1.56 to 1.65 | 1.63 | 0.30 | 0.995 | I 53% |
| 28 | 1.63 to 1.73 | 0.94 | 0.17 | 0.994 | I 75% |
| 29 | 1.65 to 1.77 | 1.02 | 0.18 | 0.994 | I 78% |
| 30 | 1.69 to 1.85 | 1.05 | 0.11 | 0.993 | I 82% |
| 31 | 1.75 to 1.88 | 0.90 | 0.19 | 0.993 | I 80% |
| 32 | 2.09 to 2.14 | 0.41 | 0.04 | 0.990 | I 79% |
| 33 | 2.13 to 2.25 | 0.84 | 0.15 | 0.990 | I 80% |
| 34 | 2.24 to 2.35 | 0.82 | 0.09 | 0.989 | I 79% |
| 35 | 2.37 to 2.40 | 0.74 | 0.03 | 0.988 | I 88% |
| 36 | 2.42 to 2.52 | 0.91 | 0.08 | 0.987 | I 57% |
| 37 | 2.73 to 2.76 | 1.38 | 0.02 | 0.984 | I 73% |
| 38 | 2.76 to 2.83 | 1.20 | 0.08 | 0.983 | I 68% |
| 39 | 2.88 to 2.93 | 0.73 | 0.05 | 0.982 | I 67% |
| 40 | 2.94 to 3.09 | 0.86 | 0.08 | 0.981 | I 78% |
| 41 | 3.60 to 3.63 | 0.27 | 0.06 | 0.973 | I 51% |
| 42 | 3.69 to 3.72 | 0.50 | 0.08 | 0.971 | Ag 51% |
| 43 | 4.12 to 4.13 | 0.30 | 0.01 | 0.964 | I 100% |
| 44 | 4.13 to 4.16 | 0.28 | 0.01 | 0.964 | I 98% |
| 45 | 4.60 to 4.64 | 0.34 | 0.01 | 0.956 | I 97% |
| 46 | 4.67 to 4.69 | 0.38 | 0.00 | 0.955 | I 96% |
| 47 | 5.15 to 5.22 | 0.32 | 0.02 | 0.944 | In 51% |
| 48 | 5.17 to 5.25 | 0.34 | 0.02 | 0.944 | In 51% |
| 49 | 5.54 to 5.61 | 0.19 | 0.01 | 0.936 | In 56% |
| 50 | 5.67 to 5.73 | 0.30 | 0.07 | 0.934 | In 57% |
| 51 | 5.70 to 5.81 | 0.30 | 0.04 | 0.932 | In 57% |
| 52 | 5.79 to 5.93 | 0.24 | 0.06 | 0.930 | In 59% |
| 53 | 6.13 to 6.15 | 0.30 | 0.01 | 0.923 | Au 51% |
| 54 | 6.15 to 6.17 | 0.30 | 0.00 | 0.923 | Au 51% |
| 55 | 7.34 to 7.61 | 0.61 | 0.03 | 0.888 | Li 94% |
| 56 | 7.63 to 7.82 | 1.11 | 0.12 | 0.882 | Li 89% |
| 57 | 7.72 to 7.95 | 1.05 | 0.09 | 0.878 | Li 88% |
| 58 | 8.35 to 8.63 | 0.76 | 0.02 | 0.860 | Li 96% |
| 59 | 9.12 to 9.20 | 0.99 | 0.01 | 0.839 | Li 96% |
| 60 | 9.92 to 10.12 | 0.90 | 0.02 | 0.811 | Li 97% |

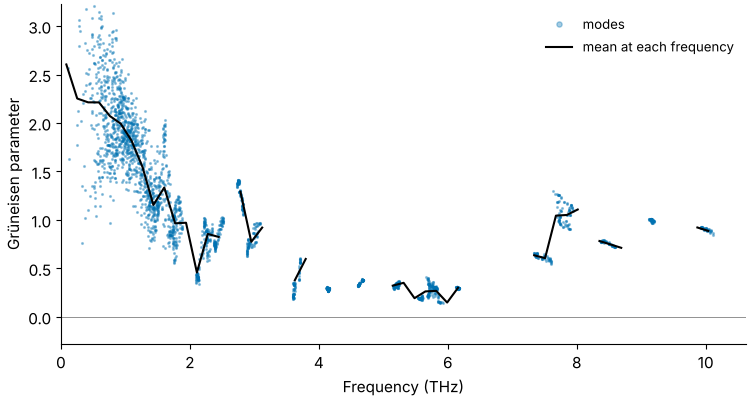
The volume Grüneisen parameters of 2,500 modes of S102 picked at random from the mesh, of which 11 lie outside the plot. A positive one softens as the crystal swells. Modes with a negative one hold 0.0% of the heat capacity at 300 K.

#### Expansion to first order

Warming at a fixed cell builds up a thermal pressure, positive in compression, whose slope with temperature is Σ c·γᵢ/V over the modes, where c is a mode's heat capacity. Letting the cell yield turns that into α = S·Σ c·γ/V. At 300 K, Cv = 2.9090 k per atom and V = 36.495 Å³ per atom, so Cv/V = 1.1005 MPa/K.

| Direction | γ, weighted by heat capacity | Thermal pressure's slope (MPa/K) | α (10⁻⁶/K) |
| --- | --- | --- | --- |
| xx | 1.146 | 1.262 | 21.18 |
| yy | 1.238 | 1.363 | 57.35 |
| zz | 1.161 | 1.277 | 39.16 |
| yz | −0.148 | −0.163 | −19.35 |
| xz | −0.015 | −0.017 | −2.18 |
| xy | −0.081 | −0.089 | −7.71 |

The first three add up to a volume coefficient of 117.7×10⁻⁶/K, and the shears are engineering strains. The tensor's principal values are 20.5, 35.4, 61.8×10⁻⁶/K. Zero-point motion alone swells the static cell by 0.58% in volume. The heat capacity at constant pressure adds T·V·α·C·α, which is 0.1259 k per atom at 300 K.

| T (K) | γ = αBV/Cv | α along a (10⁻⁶/K) | along b | along c | α volume | Volume over the static one (%) | Cp (J/(K mol of atoms)) |
| --- | --- | --- | --- | --- | --- | --- | --- |
| 30 | 1.640 | 10.75 | 37.26 | 26.49 | 75.27 | 0.694 | 11.153 |
| 40 | 1.543 | 14.17 | 41.93 | 28.96 | 85.60 | 0.775 | 13.508 |
| 50 | 1.468 | 16.01 | 44.97 | 30.62 | 92.16 | 0.864 | 15.306 |
| 75 | 1.345 | 18.16 | 49.21 | 33.53 | 101.67 | 1.108 | 18.492 |
| 100 | 1.279 | 19.19 | 51.32 | 35.64 | 107.04 | 1.369 | 20.542 |
| 125 | 1.242 | 19.82 | 52.51 | 37.19 | 110.45 | 1.641 | 21.907 |
| 150 | 1.220 | 20.25 | 53.25 | 38.30 | 112.72 | 1.920 | 22.848 |
| 200 | 1.196 | 20.76 | 54.06 | 39.69 | 115.42 | 2.491 | 24.031 |
| 250 | 1.185 | 21.04 | 54.46 | 40.46 | 116.85 | 3.072 | 24.742 |
| 300 | 1.178 | 21.20 | 54.69 | 40.92 | 117.69 | 3.659 | 25.234 |
| 350 | 1.174 | 21.31 | 54.83 | 41.21 | 118.22 | 4.249 | 25.610 |
| 400 | 1.171 | 21.38 | 54.93 | 41.40 | 118.57 | 4.841 | 25.922 |
| 450 | 1.170 | 21.43 | 54.99 | 41.54 | 118.82 | 5.434 | 26.195 |

Under 30 K the mesh is too coarse for the few modes that count. By 500 K the strain from warming has passed 1.7% in the mean or 3% in one direction, and a theory of first order gives no value.

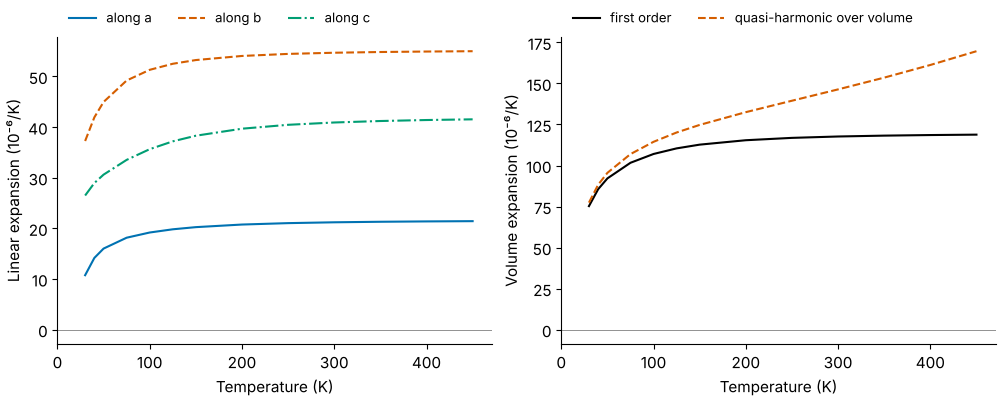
The coefficients of thermal expansion of S102, along the conventional cell's axes to first order (left) and of its volume (right). The first-order curves end before the strain from warming passes 1.7% in the mean or 3% in one direction. The quasi-harmonic curve ends where its least free energy leaves the volumes in the fit, or at 1,000 K.

#### The quasi-harmonic approximation over volume

At each of these volumes the cell's shape and the atoms were relaxed in the static potential, and the phonons were calculated again. Energies are in meV per atom, the static one being measured from the static minimum.

| Change (%) | Volume (Å³/atom) | Static energy | Static pressure (GPa) | Lowest mode (THz) | Mean (THz) | Phonons' free energy at 0 K | 300 K | 600 K | 900 K | In the fit |
| --- | --- | --- | --- | --- | --- | --- | --- | --- | --- | --- |
| −3.5 | 35.218 | 1.71 | 0.451 | 0.05 | 3.068 | 19.03 | −79.66 | −268.74 | −497.98 | yes |
| −2.0 | 35.765 | 0.53 | 0.241 | 0.05 | 3.029 | 18.79 | −81.06 | −271.51 | −502.12 | yes |
| −1.0 | 36.130 | 0.13 | 0.115 | 0.05 | 3.005 | 18.64 | −81.97 | −273.30 | −504.80 | yes |
| 0.0 | 36.495 | 0.00 | 0.000 | 0.04 | 2.981 | 18.49 | −82.87 | −275.08 | −507.46 | yes |
| 1.0 | 36.860 | 0.12 | −0.105 | 0.05 | 2.958 | 18.35 | −83.78 | −276.87 | −510.13 | yes |
| 2.0 | 37.225 | 0.47 | −0.201 | 0.04 | 2.936 | 18.22 | −84.69 | −278.66 | −512.82 | yes |
| 3.5 | 37.773 | 1.38 | −0.328 | 0.04 | 2.905 | 18.02 | −86.02 | −281.29 | −516.75 | yes |
| 5.0 | 38.320 | 2.69 | −0.437 | 0.03 | 2.877 | 17.85 | −87.28 | −283.79 | −520.49 | yes |
| 7.0 | 39.050 | 4.96 | −0.554 | 0.02 | 2.843 | 17.64 | −88.90 | −286.97 | −525.23 | yes |
| 9.5 | 39.962 | 8.44 | −0.663 | 0.03i | 2.806 | 17.41 | −90.90 | −290.92 | −531.13 | no |

Modes that are imaginary or under 0.1 THz are left out of the sums, and take their entropy with them. So the fit uses the longest run of volumes round the static one in which a real lowest mode keeps a third of its frequency, the share that is left out changes by under 0.05%, the cell relaxed, and the results lie on smooth curves.

The static energy is fitted by a third-order Birch–Murnaghan curve, which gives the calculated pressures within 0.01 GPa, and the phonons' free energy by a parabola, which misses it at 300 K by at most 0.029 meV per atom. Their sum F is least at the equilibrium volume. There B = V·∂²F/∂V², α = (∂s/∂V)/B with s the entropy, and Cp = Cv + T·V·B·α².

| T (K) | Volume (Å³/atom) | B (GPa) | α volume (10⁻⁶/K) | The same to first order | Cp (J/(K mol of atoms)) |
| --- | --- | --- | --- | --- | --- |
| 0 | 36.7037 | 10.8 | 0.0 | 0.0 | 0.000 |
| 50 | 36.8120 | 10.5 | 95.5 | 92.2 | 15.360 |
| 75 | 36.9059 | 10.2 | 107.0 | 101.7 | 18.546 |
| 100 | 37.0084 | 10.0 | 114.4 | 107.0 | 20.602 |
| 125 | 37.1176 | 9.8 | 120.1 | 110.4 | 21.973 |
| 150 | 37.2306 | 9.6 | 124.7 | 112.7 | 22.922 |
| 200 | 37.4711 | 9.1 | 132.5 | 115.4 | 24.129 |
| 250 | 37.7269 | 8.7 | 139.5 | 116.8 | 24.881 |
| 300 | 37.9980 | 8.2 | 146.4 | 117.7 | 25.432 |
| 350 | 38.2835 | 7.8 | 153.6 | 118.2 | 25.888 |
| 400 | 38.5862 | 7.3 | 161.3 | 118.6 | 26.303 |
| 450 | 38.9062 | 6.9 | 169.7 | 118.8 | 26.704 |

By 500 K the least free energy has left the volumes in the fit, and no value is given.

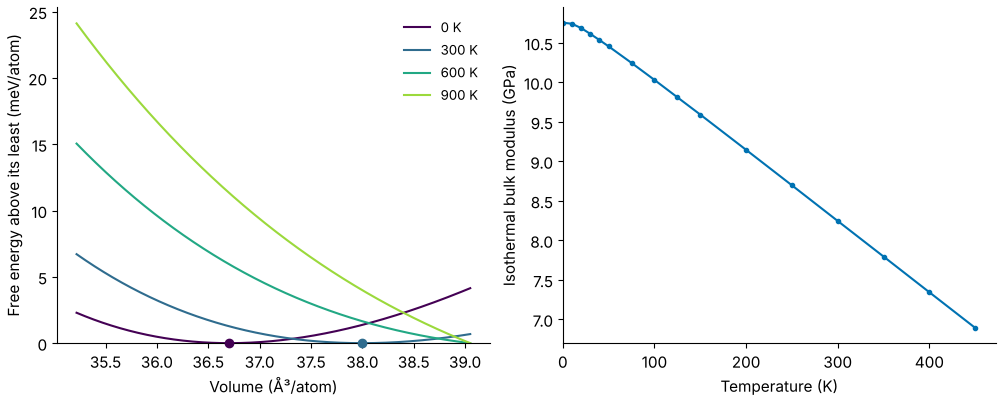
The fitted quasi-harmonic free energy of S102 against volume, each curve measured from its own lowest value, with a dot on each minimum that lies inside the range (left). The bulk modulus is the curvature at the minimum (right).

#### Error bars

The first-order calculation was repeated with a supercell of 100 atoms, a mesh of 12×8×4 and strains of ±1.0%. Its lowest mode is 0.11i THz. At 300 K the two runs give the following.

| Run | α along a (10⁻⁶/K) | along b | along c | α volume | γ = αBV/Cv | Static B (GPa) | Cp (J/(K mol of atoms)) | Entropy (J/(K mol of atoms)) |
| --- | --- | --- | --- | --- | --- | --- | --- | --- |
| Main | 21.20 | 54.69 | 40.92 | 117.69 | 1.18 | 11.02 | 25.23 | 52.38 |
| Repeated | 6.97 | 63.64 | 42.11 | 118.11 | 1.18 | 11.01 | 25.26 | 52.37 |

The fit over volume was repeated without an outer volume.

| Fit | B (GPa) | α volume (10⁻⁶/K) |
| --- | --- | --- |
| All volumes | 8.24 | 146.39 |
| Without the smallest | 8.31 | 145.01 |
| Without the largest | 8.11 | 151.57 |

The potential was tested against r²SCAN+rVV10 in a cell of 20 atoms of S102, at rest and with every atom moved at random by about 0.06 Å along each axis, one way and then the opposite way. The part of the forces that changes sign is harmonic, and the part that keeps its sign is anharmonic.

| Part | DFT's rms force (eV/Å) | The potential's over DFT's, by least squares | Rms miss |
| --- | --- | --- | --- |
| Harmonic | 0.3962 | 0.98 | 3% |
| Anharmonic | 0.1212 | 0.99 | 7% |

Scaling each set of constants to match DFT gives a further row. The expansion goes as the cubic constants over the square of the harmonic ones, γ as their plain ratio, B as the harmonic ones, and the entropy as −1.5R times their logarithm.

| Value | Source | Arithmetic | Change |
| --- | --- | --- | --- |
| Volume expansion, first order (10⁻⁶/K) | supercell, mesh and strain | 118.11 − 117.69 | 0.42 |
| Volume expansion, first order (10⁻⁶/K) | the two theories | 146.39 − 117.69 | 28.70 |
| Volume expansion, first order (10⁻⁶/K) | the potential against DFT | 117.69 × (0.98²/0.99 − 1) | −3.52 |
| Volume expansion, quasi-harmonic over volume (10⁻⁶/K) | the two theories | 117.69 − 146.39 | −28.70 |
| Volume expansion, quasi-harmonic over volume (10⁻⁶/K) | the fit's range | 151.57 − 146.39 | 5.18 |
| Volume expansion, quasi-harmonic over volume (10⁻⁶/K) | the potential against DFT | 146.39 × (0.98²/0.99 − 1) | −4.38 |
| Grüneisen parameter, αBV/Cv | supercell, mesh and strain | 1.18 − 1.18 | 0.00 |
| Grüneisen parameter, αBV/Cv | the two theories | 28.70 × 0.0100, which is BV/Cv in 10⁶ K | 0.29 |
| Grüneisen parameter, αBV/Cv | the potential against DFT | 1.18 × (0.98/0.99 − 1) | −0.01 |
| Cp (J/(K mol of atoms)) | supercell, mesh and strain | 25.26 − 25.23 | 0.03 |
| Cp (J/(K mol of atoms)) | the expansion's bar | 2 × 28.92/117.69 × 1.05, which is Cp − Cv | 0.52 |
| Vibrational entropy (J/(K mol of atoms)) | supercell, mesh and strain | 52.37 − 52.38 | −0.01 |
| Vibrational entropy (J/(K mol of atoms)) | the potential against DFT | 1.5R × ln 0.98 | −0.25 |
| Static bulk modulus (GPa) | supercell, mesh and strain | 11.01 − 11.02 | −0.01 |
| Static bulk modulus (GPa) | the potential against DFT | 11.02 × (1/0.98 − 1) | 0.22 |
| Bulk modulus, quasi-harmonic over volume (GPa) | the fit's range | 8.11 − 8.24 | −0.13 |
| Bulk modulus, quasi-harmonic over volume (GPa) | the potential against DFT | 8.24 × (1/0.98 − 1) | 0.17 |

A value's bar is the root of the sum of the squares of its changes, and at least one in the last place that is printed.

### The polymorph's values

| At 300 K | Value | Error bar | The bar covers |
| --- | --- | --- | --- |
| Volume expansion, first order (10⁻⁶/K) | 117.7 | ±28.9 | supercell, mesh and strain; the two theories; the potential against DFT |
| Volume expansion, quasi-harmonic over volume (10⁻⁶/K) | 146.4 | ±29.5 | the two theories; the fit's range; the potential against DFT |
| Grüneisen parameter, αBV/Cv | 1.18 | ±0.29 | supercell, mesh and strain; the two theories; the potential against DFT |
| Cp (J/(K mol of atoms)) | 25.23 | ±0.52 | supercell, mesh and strain; the expansion's bar |
| Vibrational entropy (J/(K mol of atoms)) | 52.38 | ±0.25 | supercell, mesh and strain; the potential against DFT |
| Static bulk modulus (GPa) | 11.0 | ±0.2 | supercell, mesh and strain; the potential against DFT |
| Bulk modulus, quasi-harmonic over volume (GPa) | 8.2 | ±0.2 | the fit's range; the potential against DFT |
| Cp (J/(g K)) | 0.212 | ±0.004 | supercell, mesh and strain; the expansion's bar |
| Debye temperature of the hot limit, from the mean square frequency (K) | 240 | not calculated | nothing |

The linear expansion of S102 at 300 K, to first order and in 10⁻⁶/K, is:

| Run | Along a | Along b | Along c | Least principal value | Middle | Greatest |
| --- | --- | --- | --- | --- | --- | --- |
| Main | 21.2 | 54.7 | 40.9 | 20.5 | 35.4 | 61.8 |
| Repeated with other settings | 7.0 | 63.6 | 42.1 | 6.6 | 38.8 | 72.8 |

As a test, six supercells were drawn from the harmonic phonons' own distribution of displacements, with zero-point motion. This is the rms force that the harmonic constants miss in them, as a share of the whole, at the first of 100, 300 and 600 K where it passes 40%. A large share need not shift an element's mean frequency much.

| T (K) | All atoms of S102 | Li | Ag | In | I | Au |
| --- | --- | --- | --- | --- | --- | --- |
| 300 | 44% | 43% | 71% | 29% | 37% | 45% |

No bar covers anharmonicity beyond the quasi-harmonic level or the functional's error. The test against DFT enters only as overall ratios of the forces in a fixed cell, and strains nothing, so the potential's error can be far over these bars, most of all in the bulk modulus. For these phonons DFT's structure of S102 was relaxed afresh in the learned potential, which changed it by −2.0% in volume and up to 0.46 Å in an atom's place. The phonons are those of the result, which can differ from the search's structure too. In S102 44% of the rms force at 300 K isn't harmonic, so its values at that temperature and above are rough. No separate long-range electric term is added to the phonons, so the splitting of longitudinal from transverse optical modes is missing at Γ and rough near it. Values above room temperature assume that the phase survives.

## Thermal conductivity of the lattice of polymorph S102

The phonons here are calculated in the learned interatomic potential that was used for the structure search.

Phonons carry heat in two ways. Each mode travels as a particle until it is scattered, which gives κ = Σ c·v·v·τ/V from its heat capacity c, group velocity v and lifetime τ. Where branches lie closer together than their widths, heat also passes between them like a wave. That second part, the coherence, comes from the terms of the Green–Kubo formula that join two different branches at one wave vector, each weighted by a Lorentzian of their difference in frequency with the sum of their widths. It is negligible in simple crystals, but its share grows with temperature, and it can dominate in large or soft cells. Both need the modes' widths, and so the cubic part of the energy.

### Polymorph S102

The structure (20 atoms in the primitive cell) is at rest in the potential, and its harmonic constants come from a supercell of 160 atoms.

#### How anharmonic it is

Six supercells were drawn at each temperature from the harmonic phonons' own distribution of displacements, with zero-point motion and without modes under 0.3 THz. The measure is the rms of the force that the harmonic constants miss, over the rms of the whole force. Perturbation theory is taken here to be rough where that passes 0.4.

| T (K) | All atoms | Li | Ag | In | I | Au |
| --- | --- | --- | --- | --- | --- | --- |
| 100 | 0.221 | 0.282 | 0.374 | 0.166 | 0.217 | 0.202 |
| 300 | 0.437 | 0.434 | 0.708 | 0.287 | 0.371 | 0.452 |
| 600 | 0.601 | 0.530 | 0.808 | 0.402 | 0.515 | 0.718 |

#### Third-order force constants

Each atom of the primitive cell was moved by ±0.03 Å along each axis, together with each atom within 6.83 Å of it, in a supercell of 120 atoms. That took 25,488 supercells. From the force F on a third atom, Φ = −[F(+,+) − F(+,−) − F(−,+) + F(−,−)]/(4h²), where h is the step. The constants were kept for the 12,536 ordered sets of three atoms, the first in the primitive cell, that all lie within that range of one another. They should not depend on the order of the three, and averaging over the orders changed them by 0.52%. They should also sum to zero over any one atom, since moving the whole crystal costs nothing. The cut-off breaks that rule slightly, and restoring it changed them by 0.47%.

#### Widths

A mode decays into two others, or merges with one, at a rate given by the golden rule, and its width is that rate over 2π. The sum runs over a mesh of 297 wave vectors, of which 149 are distinct, with tetrahedra for the conservation of energy. Natural isotopes add a width that doesn't depend on temperature. Widths here are full widths in THz, and a lifetime is τ = 1/(2π × width). These are the optical modes at Γ. The rule fails for a mode that is wider than its frequency, and overstates the isotopes' width in a flat branch. No separate long-range electric term is added to the phonons, so the splitting of longitudinal from transverse optical modes is missing at Γ and rough near it.

| Mode | THz | Width at 100 K | 300 K | 600 K | From isotopes | Lifetime at 300 K (ps) |
| --- | --- | --- | --- | --- | --- | --- |
| 4 | 0.50 | 0.0110 | 0.0336 | 0.0673 | 0.0000 | 4.74 |
| 5 | 0.54 | 0.0098 | 0.0305 | 0.0611 | 0.0000 | 5.22 |
| 6 | 0.57 | 0.0125 | 0.0385 | 0.0771 | 0.0000 | 4.14 |
| 7 | 0.65 | 0.0177 | 0.0543 | 0.1089 | 0.0000 | 2.93 |
| 8 | 0.83 | 0.0239 | 0.0741 | 0.1488 | 0.0000 | 2.15 |
| 9 | 0.87 | 0.0125 | 0.0384 | 0.0770 | 0.0000 | 4.14 |
| 10 | 0.88 | 0.0112 | 0.0345 | 0.0692 | 0.0000 | 4.61 |
| 11 | 0.90 | 0.0123 | 0.0375 | 0.0752 | 0.0000 | 4.24 |
| 12 | 0.96 | 0.0240 | 0.0749 | 0.1504 | 0.0000 | 2.12 |
| 13 | 1.07 | 0.0149 | 0.0458 | 0.0918 | 0.0000 | 3.47 |
| 14 | 1.09 | 0.0227 | 0.0702 | 0.1409 | 0.0000 | 2.27 |
| 15 | 1.10 | 0.0217 | 0.0668 | 0.1340 | 0.0000 | 2.38 |
| 16 | 1.14 | 0.0430 | 0.1307 | 0.2617 | 0.0000 | 1.22 |
| 17 | 1.20 | 0.0448 | 0.1390 | 0.2789 | 0.0000 | 1.14 |
| 18 | 1.24 | 0.0363 | 0.1124 | 0.2256 | 0.0000 | 1.42 |
| 19 | 1.28 | 0.0654 | 0.2021 | 0.4055 | 0.0000 | 0.787 |
| 20 | 1.31 | 0.0227 | 0.0689 | 0.1379 | 0.0000 | 2.31 |
| 21 | 1.38 | 0.0223 | 0.0684 | 0.1371 | 0.0000 | 2.33 |
| 22 | 1.40 | 0.0446 | 0.1342 | 0.2686 | 0.0000 | 1.19 |
| 23 | 1.47 | 0.0284 | 0.0869 | 0.1741 | 0.0000 | 1.83 |
| 24 | 1.50 | 0.0541 | 0.1638 | 0.3280 | 0.0000 | 0.971 |
| 25 | 1.52 | 0.0396 | 0.1202 | 0.2408 | 0.0000 | 1.32 |
| 26 | 1.59 | 0.0474 | 0.1432 | 0.2868 | 0.0000 | 1.11 |
| 27 | 1.61 | 0.0390 | 0.1175 | 0.2351 | 0.0000 | 1.35 |
| 28 | 1.65 | 0.0213 | 0.0647 | 0.1297 | 0.0000 | 2.46 |
| 29 | 1.68 | 0.1118 | 0.3373 | 0.6751 | 0.0000 | 0.472 |
| 30 | 1.73 | 0.0226 | 0.0680 | 0.1361 | 0.0000 | 2.34 |
| 31 | 1.78 | 0.0488 | 0.1481 | 0.2968 | 0.0000 | 1.07 |
| 32 | 2.09 | 0.0265 | 0.0803 | 0.1610 | 0.0000 | 1.98 |
| 33 | 2.22 | 0.0248 | 0.0748 | 0.1498 | 0.0000 | 2.13 |
| 34 | 2.30 | 0.1095 | 0.3316 | 0.6639 | 0.0001 | 0.480 |
| 35 | 2.37 | 0.0787 | 0.2386 | 0.4782 | 0.0001 | 0.667 |
| 36 | 2.44 | 0.1417 | 0.4324 | 0.8665 | 0.0006 | 0.368 |
| 37 | 2.73 | 0.0603 | 0.1822 | 0.3647 | 0.0017 | 0.865 |
| 38 | 2.76 | 0.0994 | 0.2939 | 0.5871 | 0.0004 | 0.541 |
| 39 | 2.90 | 0.1270 | 0.3822 | 0.7647 | 0.0019 | 0.414 |
| 40 | 2.99 | 0.0621 | 0.1853 | 0.3705 | 0.0004 | 0.857 |
| 41 | 3.60 | 0.1282 | 0.3707 | 0.7388 | 0.0113 | 0.417 |
| 42 | 3.71 | 0.1373 | 0.3985 | 0.7946 | 0.0075 | 0.392 |
| 43 | 4.13 | 0.0105 | 0.0335 | 0.0674 | 0.0000 | 4.75 |
| 44 | 4.13 | 0.0108 | 0.0334 | 0.0670 | 0.0000 | 4.77 |
| 45 | 4.64 | 0.0147 | 0.0426 | 0.0850 | 0.0000 | 3.73 |
| 46 | 4.69 | 0.0381 | 0.1074 | 0.2135 | 0.0000 | 1.48 |
| 47 | 5.15 | 0.0113 | 0.0349 | 0.0701 | 0.0002 | 4.53 |
| 48 | 5.17 | 0.0127 | 0.0405 | 0.0816 | 0.0007 | 3.87 |
| 49 | 5.59 | 0.0134 | 0.0403 | 0.0806 | 0.0018 | 3.79 |
| 50 | 5.67 | 0.0096 | 0.0295 | 0.0592 | 0.0000 | 5.39 |
| 51 | 5.70 | 0.0126 | 0.0374 | 0.0747 | 0.0012 | 4.13 |
| 52 | 5.94 | 0.0132 | 0.0393 | 0.0786 | 0.0000 | 4.05 |
| 53 | 6.13 | 0.0543 | 0.1443 | 0.2849 | 0.0002 | 1.10 |
| 54 | 6.16 | 0.0223 | 0.0590 | 0.1164 | 0.0000 | 2.70 |
| 55 | 7.34 | 0.0999 | 0.3371 | 0.6834 | 0.0000 | 0.472 |
| 56 | 7.63 | 0.3972 | 1.0071 | 1.9773 | 0.0000 | 0.158 |
| 57 | 7.72 | 0.0459 | 0.1507 | 0.3058 | 0.3993 | 0.289 |
| 58 | 8.54 | 0.1698 | 0.4907 | 0.9778 | 0.7101 | 0.133 |
| 59 | 9.15 | 0.1019 | 0.2742 | 0.5415 | the rule fails | none |
| 60 | 10.13 | 0.0625 | 0.1524 | 0.2971 | 0.0619 | 0.743 |

Over the whole mesh at 300 K, with the branches numbered by frequency and the means weighted by heat capacity:

| Branch | Mean THz | Heat capacity (kJ/(m³ K)) | Mean speed (km/s) | Mean width (THz) | Particle conductivity (mW/(m K)) |
| --- | --- | --- | --- | --- | --- |
| 1 | 0.42 | 18.8 | 0.653 | 0.0341 | 25.4 |
| 2 | 0.50 | 18.8 | 0.570 | 0.0370 | 18.4 |
| 3 | 0.56 | 18.8 | 0.508 | 0.0455 | 14.4 |
| 4 | 0.61 | 18.9 | 0.419 | 0.0474 | 6.8 |
| 5 | 0.67 | 18.9 | 0.393 | 0.0480 | 6.5 |
| 6 | 0.72 | 18.9 | 0.326 | 0.0512 | 3.4 |
| 7 | 0.77 | 18.9 | 0.302 | 0.0564 | 2.6 |
| 8 | 0.81 | 18.9 | 0.239 | 0.0580 | 1.5 |
| 9 | 0.85 | 18.9 | 0.231 | 0.0560 | 1.3 |
| 10 | 0.89 | 18.9 | 0.214 | 0.0570 | 1.0 |
| 11 | 0.93 | 18.9 | 0.223 | 0.0527 | 1.3 |
| 12 | 0.96 | 18.9 | 0.185 | 0.0635 | 0.8 |
| 13 | 1.00 | 18.9 | 0.196 | 0.0522 | 0.9 |
| 14 | 1.03 | 18.9 | 0.180 | 0.0587 | 0.7 |
| 15 | 1.06 | 18.9 | 0.177 | 0.0602 | 0.6 |
| 16 | 1.09 | 18.9 | 0.172 | 0.0702 | 0.5 |
| 17 | 1.13 | 18.9 | 0.184 | 0.0757 | 0.6 |
| 18 | 1.16 | 18.9 | 0.198 | 0.0850 | 0.6 |
| 19 | 1.22 | 18.9 | 0.222 | 0.0958 | 0.7 |
| 20 | 1.26 | 18.9 | 0.184 | 0.0940 | 0.5 |
| 21 | 1.32 | 18.8 | 0.200 | 0.0833 | 0.6 |
| 22 | 1.36 | 18.8 | 0.180 | 0.0904 | 0.5 |
| 23 | 1.40 | 18.8 | 0.192 | 0.0911 | 0.5 |
| 24 | 1.44 | 18.8 | 0.215 | 0.1296 | 0.5 |
| 25 | 1.48 | 18.8 | 0.209 | 0.1265 | 0.4 |
| 26 | 1.53 | 18.8 | 0.189 | 0.1470 | 0.3 |
| 27 | 1.60 | 18.8 | 0.145 | 0.3100 | 0.1 |
| 28 | 1.68 | 18.8 | 0.184 | 0.1369 | 0.3 |
| 29 | 1.73 | 18.8 | 0.143 | 0.1322 | 0.3 |
| 30 | 1.78 | 18.8 | 0.175 | 0.1034 | 0.4 |
| 31 | 1.82 | 18.8 | 0.158 | 0.1025 | 0.3 |
| 32 | 2.12 | 18.7 | 0.086 | 0.1013 | 0.1 |
| 33 | 2.21 | 18.7 | 0.139 | 0.2181 | 0.1 |
| 34 | 2.28 | 18.7 | 0.140 | 0.2647 | 0.1 |
| 35 | 2.39 | 18.7 | 0.060 | 0.1271 | 0.0 |
| 36 | 2.47 | 18.7 | 0.117 | 0.5321 | 0.0 |
| 37 | 2.75 | 18.6 | 0.035 | 0.2248 | 0.0 |
| 38 | 2.80 | 18.6 | 0.076 | 0.2459 | 0.0 |
| 39 | 2.90 | 18.6 | 0.055 | 0.3729 | 0.0 |
| 40 | 3.02 | 18.6 | 0.151 | 0.2149 | 0.1 |
| 41 | 3.61 | 18.4 | 0.042 | 0.3862 | 0.0 |
| 42 | 3.70 | 18.4 | 0.026 | 0.4810 | 0.0 |
| 43 | 4.13 | 18.2 | 0.026 | 0.0343 | 0.0 |
| 44 | 4.15 | 18.2 | 0.038 | 0.0478 | 0.0 |
| 45 | 4.62 | 18.1 | 0.031 | 0.0730 | 0.0 |
| 46 | 4.68 | 18.1 | 0.023 | 0.1350 | 0.0 |
| 47 | 5.19 | 17.9 | 0.084 | 0.0520 | 0.2 |
| 48 | 5.22 | 17.9 | 0.082 | 0.0637 | 0.1 |
| 49 | 5.58 | 17.7 | 0.084 | 0.0352 | 0.2 |
| 50 | 5.70 | 17.7 | 0.077 | 0.0388 | 0.2 |
| 51 | 5.76 | 17.6 | 0.119 | 0.0568 | 0.3 |
| 52 | 5.84 | 17.6 | 0.135 | 0.0560 | 0.5 |
| 53 | 6.14 | 17.5 | 0.025 | 0.0875 | 0.0 |
| 54 | 6.16 | 17.5 | 0.025 | 0.0455 | 0.0 |
| 55 | 7.49 | 16.8 | 0.307 | 0.8807 | 0.2 |
| 56 | 7.72 | 16.7 | 0.208 | 0.7901 | 0.1 |
| 57 | 7.86 | 16.6 | 0.261 | 0.5355 | 0.2 |
| 58 | 8.48 | 16.3 | 0.286 | 1.0974 | 0.1 |
| 59 | 9.16 | 15.9 | 0.095 | the rule fails | 0.0 |
| 60 | 10.01 | 15.3 | 0.228 | 1.7856 | 0.0 |

The heat capacity comes to 1.10 MJ/(m³ K), and the last column to 0.0957 W/(m K). The mean mode moves at 0.18 km/s and has a width of 0.22 THz, against a mean spacing between branches of 10.12/60 = 0.17 THz. Weighted by the particle conductivity, the median speed is 0.81 km/s, the median lifetime 5.3 ps and the median mean free path 4.5 nm.

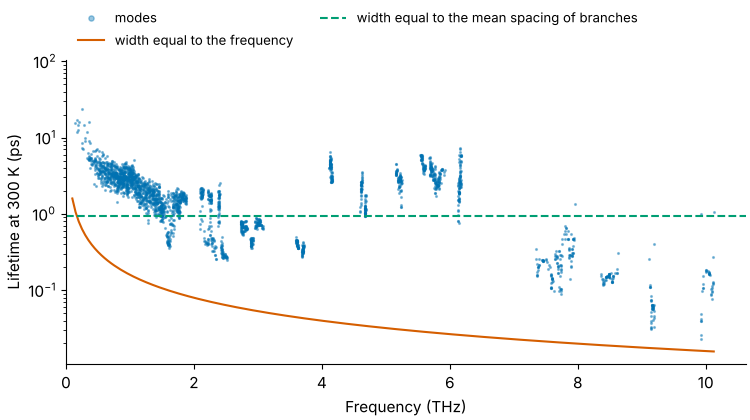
The lifetimes at 300 K of 2,500 modes of S102, picked at random from the mesh's distinct wave vectors. Modes below the dashed line overlap their neighbours, as do some above it where branches crowd. Below the solid line a mode would hardly oscillate, and none of those drawn lies there. The short lifetimes in flat branches from 9.2 THz up are probably artefacts of the rule for isotopes, which fails there.

#### The conductivity

Conductivities are in W/(m K). x, y and z are the Cartesian axes in which the conventional cell's unit vectors are a = (1.000, −0.002, −0.005), b = (−0.394, 0.919, −0.010), c = (−0.170, −0.098, 0.981).

| T (K) | xx | yy | zz | yz | xz | xy | Mean as particles | Mean between branches | Mean in total | Width ÷ frequency, capped at 100%, mean by heat capacity |
| --- | --- | --- | --- | --- | --- | --- | --- | --- | --- | --- |
| 50 | 0.781 | 0.669 | 0.438 | 0.079 | 0.017 | −0.010 | 0.596 | 0.034 | 0.629 | 1.2% |
| 100 | 0.430 | 0.354 | 0.249 | 0.035 | 0.011 | −0.007 | 0.288 | 0.057 | 0.344 | 2.3% |
| 150 | 0.323 | 0.260 | 0.198 | 0.022 | 0.009 | −0.006 | 0.191 | 0.069 | 0.260 | 3.3% |
| 200 | 0.271 | 0.216 | 0.175 | 0.016 | 0.008 | −0.006 | 0.143 | 0.077 | 0.221 | 4.3% |
| 300 | 0.220 | 0.175 | 0.155 | 0.011 | 0.007 | −0.005 | 0.096 | 0.088 | 0.183 | 6.4% |
| 400 | 0.196 | 0.156 | 0.147 | 0.009 | 0.006 | −0.004 | 0.072 | 0.094 | 0.166 | 8.4% |
| 500 | 0.182 | 0.146 | 0.143 | 0.009 | 0.005 | −0.004 | 0.058 | 0.100 | 0.157 | 10.5% |
| 600 | 0.173 | 0.141 | 0.141 | 0.009 | 0.004 | −0.003 | 0.048 | 0.104 | 0.152 | 12.6% |
| 750 | 0.165 | 0.137 | 0.140 | 0.009 | 0.003 | −0.003 | 0.038 | 0.109 | 0.147 | 15.8% |
| 900 | 0.160 | 0.135 | 0.140 | 0.010 | 0.002 | −0.003 | 0.032 | 0.113 | 0.145 | 18.9% |

At 300 K the principal values are 0.149, 0.180 and 0.221, and the terms between branches give 48% of the mean. From 300 to 600 K the mean goes as T to the power −0.27, where particles with a classical heat capacity would give −1. The value at 50 K hangs on few modes, and is the least sure.

With the heat capacity C, the mean conductivity gives the diffusivity κ/C, which sets how fast a change of temperature spreads, and the effusivity √(κC), which sets how much heat a surface takes up.

| T (K) | κ (W/(m K)) | C (MJ/(m³ K)) | Diffusivity (mm²/s) | Effusivity (W √s/(m² K)) |
| --- | --- | --- | --- | --- |
| 100 | 0.344 | 0.922 | 0.374 | 560 |
| 300 | 0.183 | 1.10 | 0.167 | 450 |
| 600 | 0.152 | 1.13 | 0.135 | 410 |

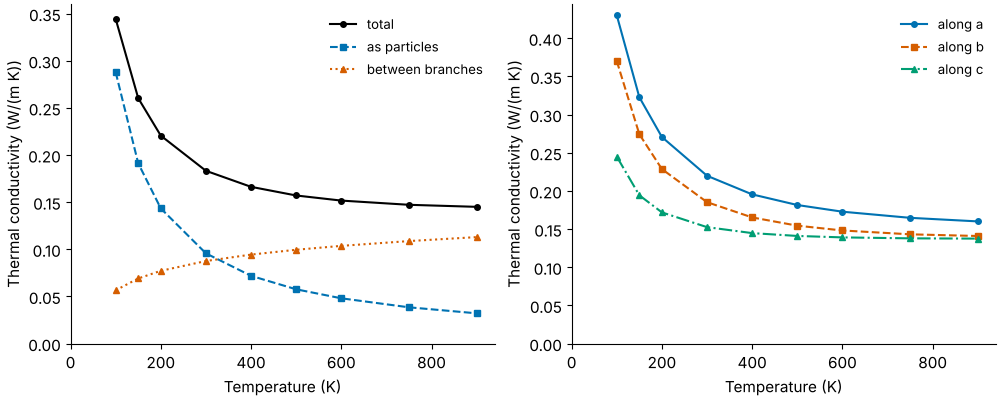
The lattice's thermal conductivity of S102, from the first run (on a mesh, with Lorentzian lines), as the mean over directions with its two parts (left), and in total along the conventional cell's axes (right).

#### Which phonons carry it

| Frequency (THz) | Particle conductivity at 300 K (mW/(m K)) |
| --- | --- |
| 0.00 to 0.51 | 54.7 |
| 0.51 to 1.01 | 29.6 |
| 1.01 to 1.52 | 6.9 |
| 1.52 to 2.03 | 1.7 |
| 2.03 to 2.53 | 0.3 |
| 2.53 to 3.04 | 0.1 |
| 3.04 to 3.54 | 0.0 |
| 3.54 to 4.05 | 0.0 |
| 4.05 to 4.56 | 0.1 |
| 4.56 to 5.06 | 0.0 |
| 5.06 to 5.57 | 0.4 |
| 5.57 to 6.08 | 1.2 |
| 6.08 to 6.58 | 0.0 |
| 6.58 to 7.09 | 0.0 |
| 7.09 to 7.60 | 0.1 |
| 7.60 to 8.10 | 0.3 |
| 8.10 to 8.61 | 0.1 |
| 8.61 to 9.11 | 0.0 |
| 9.11 to 9.62 | 0.0 |
| 9.62 to 10.13 | 0.0 |

| Mean free path up to (nm) | Share of the particle conductivity |
| --- | --- |
| 0.060 | 0.2% |
| 0.12 | 0.8% |
| 0.24 | 2.2% |
| 0.48 | 6.9% |
| 0.96 | 17.1% |
| 1.9 | 27.6% |
| 3.9 | 45.4% |
| 7.7 | 66.0% |
| 15 | 80.7% |
| 31 | 94.0% |

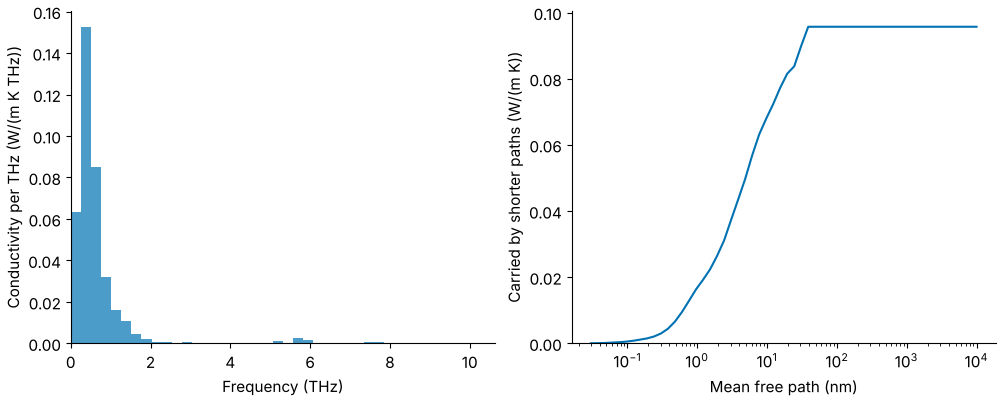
Which phonons of S102 carry the particle part of the conductivity at 300 K, by frequency (left) and accumulated over mean free path (right). Half of it comes from under 0.5 THz, and half from paths shorter than 4.5 nm.

Walls a distance L apart add a rate of about v/L to each mode. This is the mean conductivity with them, taking the terms between branches as unchanged, beside that of an isotopically pure crystal.

| T (K) | Large crystal | L = 10 nm | L = 30 nm | L = 100 nm | L = 1,000 nm | No isotopes |
| --- | --- | --- | --- | --- | --- | --- |
| 100 | 0.344 | 0.184 | 0.242 | 0.294 | 0.337 | 0.347 |
| 300 | 0.183 | 0.150 | 0.166 | 0.176 | 0.182 | 0.185 |
| 600 | 0.152 | 0.140 | 0.146 | 0.150 | 0.151 | 0.153 |

#### Convergence

At 300 K, as means over directions in W/(m K):

| Run | Wave vectors | Range of the constants (Å) | As particles | Between branches | Total |
| --- | --- | --- | --- | --- | --- |
| Main | 297 | 6.83 | 0.096 | 0.088 | 0.183 |
| Coarser mesh | 144 | 6.83 | 0.092 | 0.087 | 0.178 |
| Coarser mesh and shorter range | 144 | 5.59 | 0.087 | 0.087 | 0.174 |

The bar below also uses the test against r²SCAN+rVV10 that was made for the thermal expansion, in which the potential's harmonic forces were 0.98 times DFT's, and its anharmonic ones 0.99 times.

The runs' differences give an error bar on the mean at 300 K. Where the finer mesh gives more, what a mesh misses is taken to go as its spacing. The particle part goes as the harmonic constants to the power 3.5, over the square of the cubic ones, and the coherence roughly as the root of the harmonic ones. Scaling each set to match DFT's forces gives the last two rows.

| Source | Arithmetic | Change (W/(m K)) |
| --- | --- | --- |
| Mesh, carried on to an endless one | (0.183 − 0.178)/(∛(297/144) − 1) | 0.018 |
| Range of the constants | 0.174 − 0.178 | −0.004 |
| The potential against DFT, in the particle part | 0.096 × (0.99²/0.98^3.5 − 1) | 0.005 |
| The potential against DFT, in the coherence | 0.088 × (1/√0.98 − 1) | 0.001 |

The root of the sum of their squares is 0.019 W/(m K).

A finite mesh misses the longest sound waves, and relaxation times treat collisions that keep the crystal momentum as if they resisted the flow. Both tend to make the value too low, and leaving out four-phonon scattering and defects makes it too high.

### The polymorph's values

At 300 K the mean is 0.183 ± 0.019 W/(m K). That bar is the mean's alone, and covers the mesh and the range of the third-order constants, and the potential's difference from DFT. It doesn't cover the harmonic supercell's size, four-phonon scattering, the shift of frequencies with temperature or defects, which may matter more.

At 300 K S102 conducts 0.220, 0.185 and 0.153 W/(m K) along its conventional axes a, b and c. Half of its particle part comes from mean free paths under 4.5 nm, and grains of 30 nm would bring the mean down to 0.166 W/(m K).

The formula for the coherence counts beating within one layer, chain or molecular unit as flow, even where no force joins that unit to the next. So it can overstate the conductivity across weak bonds, and with it the mean, which the bar doesn't cover. For these phonons DFT's structure of S102 was relaxed afresh in the learned potential, which changed it by −2.0% in volume and up to 0.46 Å in an atom's place. The phonons are those of the result, which can differ from the search's structure too. In S102 44% of the rms force at 300 K isn't harmonic, so its values at that temperature and above are rough. No separate long-range electric term is added to the phonons, so the splitting of longitudinal from transverse optical modes is missing at Γ and rough near it. The values are for a perfect crystal, and assume that the phase survives at each temperature.



Further known sources of error: the mesh of k-points or wave vectors; the Lorentzian lines, which overstate the terms between branches.

## Inelastic neutron scattering of polymorph S102

The phonons here are calculated in the learned interatomic potential that was used for the structure search.

A neutron that creates a phonon loses that phonon's energy, so the scattering at each momentum transfer Q maps the spectrum. For one mode of angular frequency ω and eigenvector e, the strength is |Σ b·exp(−Q·U·Q/2)·(Q·e)/√m|²·(n + 1)·ħ/(2ω). Σ runs over the primitive cell's N atoms, b is the natural element's coherent scattering length in pymatgen's table, U the atom's mean square displacement, m its mass and n the mode's occupation. The dynamical matrix is taken at Q with the atoms' positions in its phases, so e already holds the phase factor through which the atoms interfere. S(Q, E) is the sum of the strengths in an energy bin, averaged over the directions of Q, and divided by N and by the bin's width. Modes under 0.1 THz are left out.

### Polymorph S102

The phonons are the learned potential's, from a supercell of 160 atoms. In each of 40 shells of Q, 0.25 1/Å thick, 100 vectors were drawn at random. The table gives S(Q, E) in thousandths of fm² per meV and atom, averaged over ranges of Q in 1/Å. Empty rows are skipped. Below the optical modes the scattering comes from few of the vectors, and is the least sure. Warming fills the low modes, but its thermal factor also weakens every one-phonon line, so the warm spectrum can lie under the cold one at high energies.

| Energy (meV) | 20 K, Q 0 to 2 | 20 K, Q 2 to 4 | 20 K, Q 4 to 6 | 20 K, Q 6 to 8 | 20 K, Q 8 to 10 | 300 K, Q 2 to 10 |
| --- | --- | --- | --- | --- | --- | --- |
| 0.0 to 1.1 | 6.3 | 41.5 | 99.0 | 147.1 | 327.8 | 340.7 |
| 1.1 to 2.2 | 13.1 | 91.4 | 246.7 | 460.4 | 635.0 | 660.3 |
| 2.2 to 3.3 | 20.9 | 160.1 | 420.8 | 741.0 | 1026.6 | 883.4 |
| 3.3 to 4.4 | 18.0 | 158.7 | 387.8 | 681.7 | 953.6 | 662.2 |
| 4.4 to 5.4 | 11.9 | 93.4 | 242.7 | 437.0 | 623.4 | 350.2 |
| 5.4 to 6.5 | 8.7 | 65.7 | 171.5 | 294.7 | 449.6 | 210.2 |
| 6.5 to 7.6 | 5.5 | 43.9 | 110.3 | 191.9 | 283.6 | 121.6 |
| 7.6 to 8.7 | 0.6 | 5.0 | 11.7 | 21.7 | 34.9 | 11.9 |
| 8.7 to 9.8 | 2.5 | 19.5 | 50.3 | 92.7 | 130.4 | 45.7 |
| 9.8 to 10.9 | 2.1 | 14.1 | 36.7 | 60.4 | 91.2 | 28.2 |
| 10.9 to 12.0 | 2.8 | 15.2 | 36.6 | 59.6 | 92.4 | 26.4 |
| 12.0 to 13.1 | 1.7 | 9.5 | 24.6 | 43.1 | 58.1 | 17.4 |
| 14.2 to 15.2 | 1.2 | 5.1 | 12.4 | 24.3 | 33.8 | 7.9 |
| 15.2 to 16.3 | 1.1 | 5.5 | 12.2 | 22.4 | 34.2 | 7.1 |
| 16.3 to 17.4 | 1.0 | 7.8 | 19.1 | 32.1 | 51.2 | 11.5 |
| 18.5 to 19.6 | 1.1 | 6.7 | 17.1 | 30.8 | 45.1 | 10.4 |
| 20.7 to 21.8 | 1.1 | 4.7 | 12.7 | 22.6 | 32.5 | 6.3 |
| 22.9 to 23.9 | 1.6 | 6.2 | 15.5 | 28.7 | 42.5 | 8.8 |
| 23.9 to 25.0 | 0.5 | 2.1 | 5.7 | 9.7 | 15.5 | 3.1 |
| 25.0 to 26.1 | 1.5 | 5.3 | 14.8 | 28.3 | 41.1 | 7.6 |
| 29.4 to 30.5 | 0.1 | 0.7 | 1.5 | 2.5 | 2.3 | 0.5 |
| 30.5 to 31.6 | 0.5 | 3.6 | 8.4 | 11.6 | 12.7 | 2.6 |
| 31.6 to 32.7 | 0.9 | 7.1 | 15.2 | 22.3 | 23.3 | 3.6 |
| 32.7 to 33.7 | 0.2 | 0.9 | 2.3 | 2.8 | 3.3 | 0.5 |
| 33.7 to 34.8 | 0.2 | 1.3 | 2.6 | 4.2 | 5.1 | 1.0 |
| 34.8 to 35.9 | 0.3 | 2.6 | 6.3 | 8.6 | 10.7 | 2.1 |
| 37.0 to 38.1 | 0.5 | 3.5 | 8.0 | 12.5 | 13.7 | 2.5 |
| 40.3 to 41.4 | 0.2 | 1.6 | 3.5 | 5.2 | 6.6 | 1.2 |
| 41.4 to 42.5 | 0.2 | 1.6 | 3.9 | 6.1 | 7.1 | 1.3 |

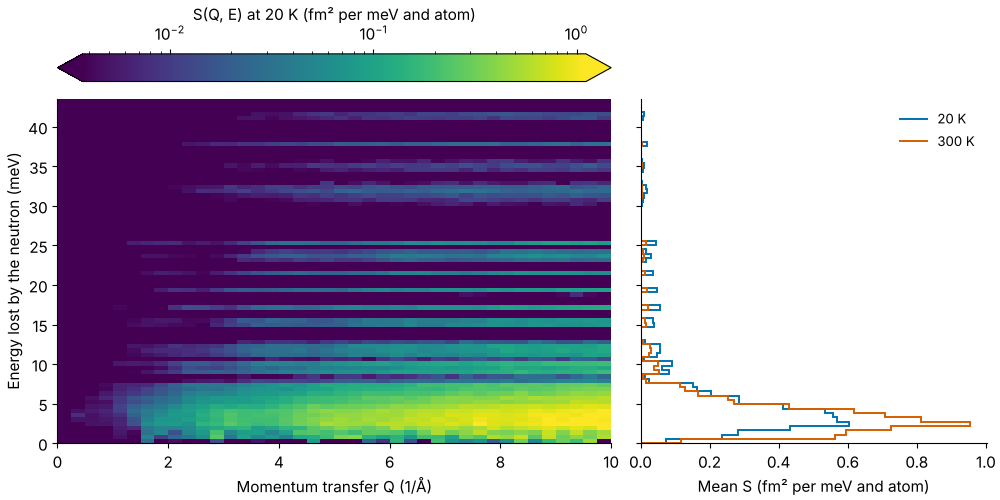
The coherent one-phonon scattering by a powder of S102 at 20 K (left, on a logarithmic scale), and its mean over Q from 2 to 10 1/Å at two temperatures (right). The speckle comes from sampling 100 vectors in each shell of Q.

These are the peaks of the mean spectrum at 20 K. A peak is a bin, 0.54 meV wide, that stands over three combined standard errors above the dip between it and any higher one. The search starts after the first bin that lies wholly above 0.1 THz, and at most the ten highest are listed.

| Energy (meV) | THz | S (fm² per meV and atom) | Standard error of S over ten batches of directions |
| --- | --- | --- | --- |
| 2.4 | 0.59 | 0.6040 | ±0.0115 |
| 9.0 | 2.17 | 0.0831 | ±0.0018 |
| 10.1 | 2.43 | 0.0919 | ±0.0008 |
| 11.7 | 2.83 | 0.0553 | ±0.0012 |
| 15.0 | 3.62 | 0.0377 | ±0.0009 |
| 17.1 | 4.15 | 0.0551 | ±0.0008 |
| 19.3 | 4.67 | 0.0481 | ±0.0010 |
| 21.5 | 5.20 | 0.0362 | ±0.0006 |
| 23.7 | 5.73 | 0.0305 | ±0.0004 |
| 25.3 | 6.12 | 0.0447 | ±0.0010 |

### Limits

As a test, six supercells were drawn from the harmonic phonons' own distribution of displacements, with zero-point motion. This is the rms force that the harmonic constants miss in them, as a share of the whole, at the first of 100, 300 and 600 K where it passes 40%. A large share need not shift an element's mean frequency much.

| T (K) | All atoms of S102 | Li | Ag | In | I | Au |
| --- | --- | --- | --- | --- | --- | --- |
| 300 | 44% | 43% | 71% | 29% | 37% | 45% |

The bars cover the sampling alone. Incoherent scattering, absorption, scattering by several phonons and the modes' widths are left out, as is which Q and E an instrument can reach. For these phonons DFT's structure of S102 was relaxed afresh in the learned potential, which changed it by −2.0% in volume and up to 0.46 Å in an atom's place. The phonons are those of the result, which can differ from the search's structure too. In S102 44% of the rms force at 300 K isn't harmonic, so its values at that temperature and above are rough. No separate long-range electric term is added to the phonons, so the splitting of longitudinal from transverse optical modes is missing at Γ and rough near it. Neutrons are strongly absorbed by natural In, and that absorption is left out.

## Powder patterns and thermal motion of polymorph S102

DFT here is VASP in r²SCAN+rVV10.

The phonons here are calculated in the learned interatomic potential that was used for the structure search.

A powder pattern is how a laboratory would recognise the phase. The lines' places follow from the cell by Bragg's law, λ = 2d sin θ, and their strengths from the structure factor F = Σ f·exp(−2π² g·U·g)·exp(2πi g·r), summed over the atoms. Here g is the reciprocal vector of length 1/d, r an atom's place, U its tensor of mean square displacements, and f its scattering strength. For X-rays f starts at the atomic number and falls with sin θ/λ, and for neutrons it's a fixed length, which doesn't grow with the atomic number. Both come from standard tables for neutral, natural atoms. The wavelength is set to λ = 1.5406 Å (copper Kα₁) throughout.

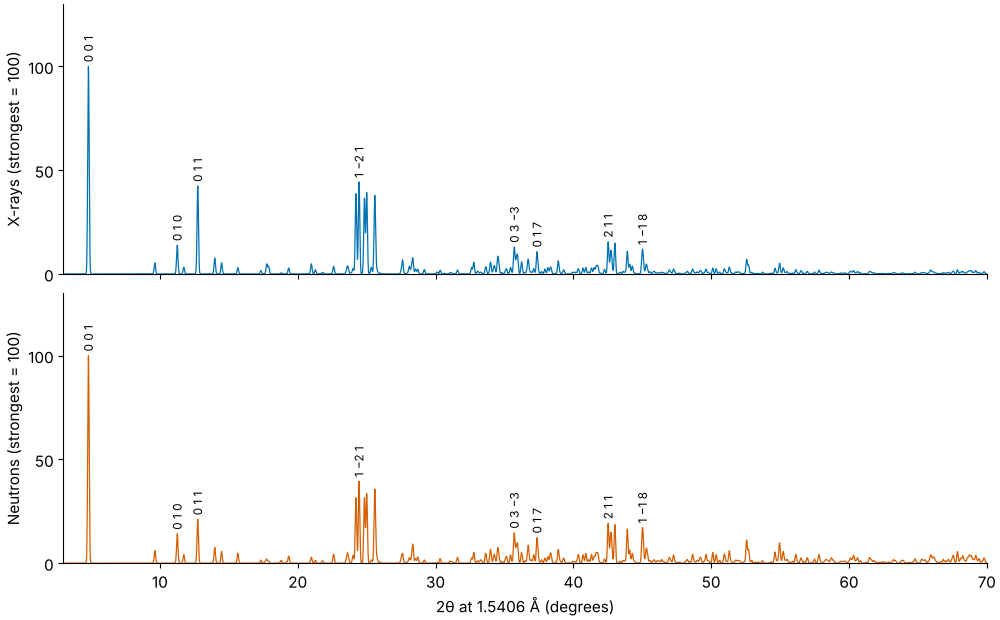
The calculated powder pattern of S102, for X-rays (top) and neutrons (bottom). Lines are given a full width of 0.12°, and some strong peaks are labelled, in the conventional cell of S102, by the reflection that adds the most at their top.

### Polymorph S102

DFT's static cell, in P1, has a = 5.291, b = 8.173 and c = 18.409 Å, with α = 93.2°, β = 98.1° and γ = 108.1°. The thermal strain comes from the learned potential's phonons in twelve strained cells. To first order it is the elastic compliance times Σ E·γ/V, where E is a mode's energy with its zero-point part, γ its Grüneisen tensor and V the volume. At 300 K that gives 0.66%, 1.67% and 1.30% along a, b and c. The cell then has a = 5.326, b = 8.313 and c = 18.649 Å, with α = 93.6°, β = 98.1° and γ = 108.1°, which is 3.7% larger in volume. The fractional coordinates are left as DFT's.

#### Thermal motion

An atom of mass m has U = Σ E·e·e*/(m·ω²), averaged over the mesh's wave vectors and summed over the branches, where E is a mode's energy with its zero-point part and e the atom's part of its eigenvector. These come from the learned potential's harmonic phonons, on a mesh of 14×12×4. A finite mesh misses a little of the longest waves' motion. At 300 K the distinct sites have the following, in Å², with B = 8π²U for the mean.

| Element and Wyckoff letter | x | y | z | Least U | Middle | Greatest | Mean U | B |
| --- | --- | --- | --- | --- | --- | --- | --- | --- |
| Li a | 0.0109 | 0.0724 | 0.9247 | 0.0314 | 0.0783 | 0.0820 | 0.0639 | 5.05 |
| Li a | 0.5312 | 0.4400 | 0.5958 | 0.0427 | 0.0518 | 0.0597 | 0.0514 | 4.06 |
| Ag a | 0.4965 | 0.5860 | 0.4168 | 0.0360 | 0.0428 | 0.0542 | 0.0444 | 3.50 |
| Ag a | 0.4947 | 0.7024 | 0.2652 | 0.0432 | 0.0540 | 0.0613 | 0.0528 | 4.17 |
| In a | 0.9802 | 0.8794 | 0.0908 | 0.0274 | 0.0347 | 0.0376 | 0.0332 | 2.62 |
| In a | 0.0171 | 0.2644 | 0.7583 | 0.0273 | 0.0341 | 0.0406 | 0.0340 | 2.68 |
| I a | 0.1264 | 0.7746 | 0.9629 | 0.0326 | 0.0487 | 0.0611 | 0.0475 | 3.75 |
| I a | 0.8891 | 0.9185 | 0.3891 | 0.0330 | 0.0354 | 0.0395 | 0.0360 | 2.84 |
| I a | 0.4619 | 0.7564 | 0.5615 | 0.0310 | 0.0417 | 0.0436 | 0.0388 | 3.06 |
| I a | 0.6021 | 0.5893 | 0.1236 | 0.0326 | 0.0394 | 0.0497 | 0.0406 | 3.20 |
| I a | 0.8535 | 0.1701 | 0.0536 | 0.0336 | 0.0432 | 0.0549 | 0.0439 | 3.47 |
| I a | 0.1598 | 0.1455 | 0.6327 | 0.0295 | 0.0404 | 0.0561 | 0.0420 | 3.32 |
| I a | 0.5802 | 0.2655 | 0.4625 | 0.0314 | 0.0363 | 0.0440 | 0.0373 | 2.94 |
| I a | 0.3873 | 0.3655 | 0.8867 | 0.0323 | 0.0498 | 0.0615 | 0.0479 | 3.78 |
| I a | 0.3663 | 0.0032 | 0.2150 | 0.0291 | 0.0400 | 0.0552 | 0.0414 | 3.27 |
| I a | 0.6398 | 0.9752 | 0.7937 | 0.0361 | 0.0443 | 0.0516 | 0.0440 | 3.48 |
| I a | 0.0944 | 0.3822 | 0.2830 | 0.0306 | 0.0378 | 0.0402 | 0.0362 | 2.86 |
| I a | 0.8942 | 0.5579 | 0.7268 | 0.0313 | 0.0445 | 0.0562 | 0.0440 | 3.47 |
| Au a | 0.0217 | 0.5238 | 0.4969 | 0.0334 | 0.0394 | 0.0429 | 0.0386 | 3.05 |
| Au a | 0.9938 | 0.6443 | 0.3432 | 0.0325 | 0.0367 | 0.0416 | 0.0369 | 2.92 |

| T (K) | Mean U of Li | Mean U of Ag | Mean U of In | Mean U of I | Mean U of Au |
| --- | --- | --- | --- | --- | --- |
| 0 | 0.0111 | 0.0034 | 0.0023 | 0.0029 | 0.0023 |
| 100 | 0.0233 | 0.0165 | 0.0115 | 0.0141 | 0.0128 |
| 200 | 0.0399 | 0.0325 | 0.0225 | 0.0278 | 0.0252 |
| 300 | 0.0577 | 0.0486 | 0.0336 | 0.0416 | 0.0378 |
| 400 | 0.0758 | 0.0647 | 0.0448 | 0.0554 | 0.0503 |
| 600 | 0.1125 | 0.0970 | 0.0671 | 0.0831 | 0.0754 |
| 900 | 0.1679 | 0.1455 | 0.1005 | 0.1246 | 0.1131 |

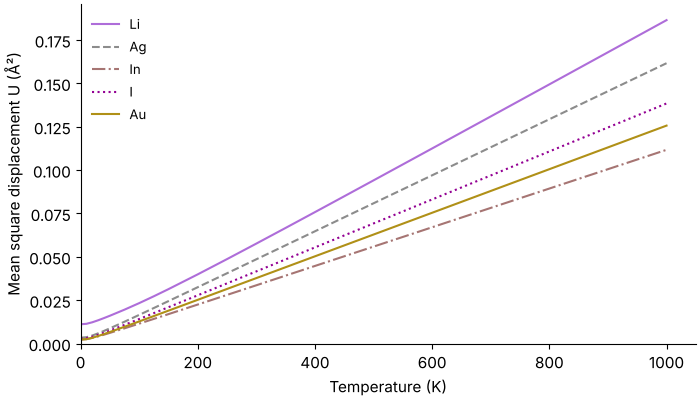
The harmonic mean square displacement along one direction in S102, averaged over directions and over each element's atoms. What remains at 0 K is zero-point motion.

#### The strongest X-ray line, worked through

For 0 0 1, d = 18.3445 Å, so 2θ = 4.81° and sin θ/λ = 0.0273 per Å. Each element's sum is over its atoms in the calculated cell of 20, and holds their phases and thermal factors.

| Element | f (electrons) | Sum, real part | Imaginary part |
| --- | --- | --- | --- |
| Li | 2.90 | 0.066 | −1.019 |
| Ag | 46.74 | −0.959 | 1.491 |
| In | 48.68 | 0.892 | −0.458 |
| I | 52.67 | 0.187 | −0.092 |
| Au | 78.65 | −1.549 | 0.851 |

Adding f times each sum gives |F| = 155.4 electrons. The line's strength is |F|² times the number of equivalent reflections, 2, times the Lorentz and polarisation factor (1 + cos²2θ)/(sin²θ·cos θ) = 1131.3. Neutrons have the same form without the factor 1 + cos²2θ.

#### Lines

From 2θ = 3.1° to 70°, 187 distinct reflections reach 1% of the strongest for X-rays or for neutrons. These are the 150 strongest. Reflections that overlap are listed apart.

| h k l | d (Å) | 2θ (°) | Equivalents | X-ray F (electrons) | X-ray strength (strongest = 100) | Neutron F (fm) | Neutron strength (strongest = 100) |
| --- | --- | --- | --- | --- | --- | --- | --- |
| 0 0 1 | 18.3445 | 4.81 | 2 | 155.4 | 100.0 | 19.8 | 100.0 |
| 0 0 2 | 9.1722 | 9.63 | 2 | 72.1 | 5.3 | 9.7 | 6.0 |
| 0 1 0 | 7.8527 | 11.26 | 2 | 135.8 | 13.8 | 17.3 | 14.1 |
| 0 1 −1 | 7.5352 | 11.73 | 2 | 68.4 | 3.2 | 9.7 | 4.1 |
| 0 1 1 | 6.9396 | 12.75 | 2 | 269.4 | 42.3 | 23.9 | 21.0 |
| 0 1 −2 | 6.3308 | 13.98 | 2 | 125.7 | 7.6 | 15.7 | 7.6 |
| 0 0 3 | 6.1148 | 14.47 | 2 | 109.5 | 5.4 | 14.0 | 5.6 |
| 0 1 2 | 5.6563 | 15.65 | 2 | 89.1 | 3.0 | 13.9 | 4.8 |
| 0 1 −3 | 5.1143 | 17.33 | 2 | 72.0 | 1.6 | 8.5 | 1.5 |
| 1 0 0 | 4.9910 | 17.76 | 2 | 124.5 | 4.6 | 8.6 | 1.4 |
| −1 1 1 | 4.9539 | 17.89 | 2 | 111.5 | 3.6 | 7.3 | 1.0 |
| 1 −1 1 | 4.7154 | 18.80 | 2 | 45.0 | 0.5 | 8.6 | 1.3 |
| 0 0 4 | 4.5861 | 19.34 | 2 | 84.3 | 1.8 | 10.2 | 1.7 |
| 1 0 −3 | 4.2325 | 20.97 | 2 | 114.4 | 2.8 | 11.0 | 1.7 |
| 1 −1 2 | 4.2258 | 21.01 | 2 | 107.1 | 2.4 | 9.9 | 1.3 |
| 0 1 −4 | 4.1718 | 21.28 | 2 | 99.3 | 2.0 | 10.0 | 1.3 |
| 0 2 −1 | 3.9318 | 22.60 | 2 | 118.5 | 2.5 | 15.6 | 2.9 |
| 0 2 0 | 3.9263 | 22.63 | 2 | 83.1 | 1.2 | 11.4 | 1.6 |
| 0 1 4 | 3.7778 | 23.53 | 2 | 83.5 | 1.2 | 11.6 | 1.5 |
| 1 1 −1 | 3.7652 | 23.61 | 2 | 137.2 | 3.1 | 18.9 | 3.9 |
| 0 2 1 | 3.7532 | 23.69 | 2 | 94.1 | 1.4 | 12.6 | 1.7 |
| 1 0 −4 | 3.7028 | 24.01 | 2 | 81.4 | 1.1 | 12.4 | 1.6 |
| 1 −1 3 | 3.7019 | 24.02 | 2 | 77.2 | 0.9 | 11.1 | 1.3 |
| 1 1 −2 | 3.6714 | 24.22 | 2 | 489.2 | 37.3 | 53.9 | 30.4 |
| 1 −2 1 | 3.6375 | 24.45 | 2 | 538.7 | 44.3 | 62.0 | 39.4 |
| 1 0 3 | 3.5816 | 24.84 | 2 | 494.9 | 36.2 | 56.1 | 31.3 |
| −1 1 4 | 3.5582 | 25.01 | 2 | 517.1 | 38.9 | 58.3 | 33.4 |
| 1 1 1 | 3.5121 | 25.34 | 2 | 151.9 | 3.3 | 12.9 | 1.6 |
| 0 1 −5 | 3.4789 | 25.58 | 2 | 479.5 | 31.9 | 57.4 | 31.0 |
| −1 2 2 | 3.4735 | 25.63 | 2 | 196.5 | 5.3 | 17.8 | 3.0 |
| 0 2 2 | 3.4698 | 25.65 | 2 | 165.6 | 3.8 | 23.2 | 5.0 |
| 1 1 −3 | 3.4548 | 25.77 | 2 | 104.4 | 1.5 | 15.2 | 2.1 |
| 1 1 2 | 3.2402 | 27.51 | 2 | 103.4 | 1.3 | 15.0 | 1.8 |
| 1 −1 4 | 3.2294 | 27.60 | 2 | 172.6 | 3.5 | 16.7 | 2.3 |
| 1 0 −5 | 3.2276 | 27.61 | 2 | 163.2 | 3.1 | 16.7 | 2.3 |
| 1 1 −4 | 3.1731 | 28.10 | 2 | 177.6 | 3.6 | 18.1 | 2.6 |
| 1 −2 3 | 3.1557 | 28.26 | 2 | 160.9 | 2.9 | 16.0 | 2.0 |
| 0 2 3 | 3.1455 | 28.35 | 2 | 253.8 | 7.2 | 33.7 | 8.8 |
| 1 0 4 | 3.1243 | 28.55 | 2 | 145.4 | 2.3 | 16.9 | 2.2 |
| −1 1 5 | 3.1066 | 28.71 | 2 | 145.3 | 2.3 | 19.9 | 3.0 |
| 0 0 6 | 3.0574 | 29.19 | 2 | 142.5 | 2.1 | 14.5 | 1.5 |
| 1 1 3 | 2.9441 | 30.34 | 2 | 135.2 | 1.8 | 17.9 | 2.2 |
| 1 0 5 | 2.7433 | 32.62 | 2 | 189.5 | 3.0 | 19.4 | 2.2 |
| 1 2 −1 | 2.7309 | 32.77 | 2 | 153.0 | 1.9 | 18.2 | 1.9 |
| −1 1 6 | 2.7298 | 32.78 | 2 | 214.6 | 3.8 | 23.4 | 3.2 |
| −2 1 1 | 2.6629 | 33.63 | 2 | 177.5 | 2.4 | 26.1 | 3.8 |
| 1 1 4 | 2.6590 | 33.68 | 2 | 136.5 | 1.4 | 15.6 | 1.4 |
| −1 2 5 | 2.6382 | 33.95 | 2 | 132.6 | 1.3 | 16.3 | 1.5 |
| 2 −1 0 | 2.6366 | 33.97 | 2 | 158.1 | 1.9 | 22.1 | 2.7 |
| −2 1 2 | 2.6340 | 34.01 | 2 | 122.8 | 1.1 | 17.4 | 1.7 |
| 1 2 −3 | 2.6336 | 34.01 | 2 | 161.6 | 2.0 | 16.1 | 1.4 |
| 0 3 0 | 2.6176 | 34.23 | 2 | 158.5 | 1.9 | 21.7 | 2.5 |
| 1 −3 2 | 2.6128 | 34.29 | 2 | 192.8 | 2.8 | 21.4 | 2.5 |
| 1 1 −6 | 2.5974 | 34.50 | 2 | 203.0 | 3.0 | 23.2 | 2.9 |
| 0 3 −2 | 2.5960 | 34.52 | 2 | 257.1 | 4.8 | 27.3 | 4.0 |
| 1 −2 5 | 2.5903 | 34.60 | 2 | 197.3 | 2.8 | 22.1 | 2.6 |
| 0 3 1 | 2.5511 | 35.15 | 2 | 175.1 | 2.2 | 22.7 | 2.7 |
| 2 0 −1 | 2.5305 | 35.45 | 2 | 212.9 | 3.1 | 27.9 | 4.0 |
| −2 2 1 | 2.5134 | 35.69 | 2 | 158.7 | 1.7 | 22.2 | 2.5 |
| 0 3 −3 | 2.5117 | 35.72 | 2 | 394.7 | 10.6 | 47.1 | 11.2 |
| 1 −1 6 | 2.5036 | 35.84 | 2 | 221.4 | 3.3 | 26.2 | 3.4 |
| 1 0 −7 | 2.5005 | 35.88 | 2 | 200.1 | 2.7 | 22.5 | 2.5 |
| 1 −3 3 | 2.4976 | 35.93 | 2 | 138.8 | 1.3 | 19.1 | 1.8 |
| 2 0 0 | 2.4955 | 35.96 | 2 | 317.9 | 6.8 | 35.5 | 6.3 |
| −2 2 2 | 2.4769 | 36.24 | 2 | 283.4 | 5.3 | 31.1 | 4.7 |
| 2 −2 1 | 2.4489 | 36.67 | 2 | 123.3 | 1.0 | 17.1 | 1.4 |
| 0 3 2 | 2.4449 | 36.73 | 2 | 298.9 | 5.7 | 38.2 | 7.0 |
| 1 0 6 | 2.4307 | 36.95 | 2 | 124.4 | 1.0 | 17.9 | 1.5 |
| −1 1 7 | 2.4203 | 37.12 | 2 | 156.1 | 1.5 | 22.0 | 2.3 |
| 2 0 1 | 2.4188 | 37.14 | 2 | 134.1 | 1.1 | 20.1 | 1.9 |
| 0 1 7 | 2.4052 | 37.36 | 2 | 403.3 | 10.0 | 49.2 | 11.2 |
| 1 1 5 | 2.4011 | 37.42 | 2 | 134.2 | 1.1 | 17.3 | 1.4 |
| −2 2 3 | 2.3999 | 37.44 | 2 | 123.5 | 0.9 | 18.5 | 1.6 |
| −1 2 6 | 2.3848 | 37.69 | 2 | 136.8 | 1.1 | 18.9 | 1.6 |
| 1 2 −5 | 2.3700 | 37.93 | 2 | 195.0 | 2.3 | 22.4 | 2.3 |
| 1 −3 4 | 2.3566 | 38.16 | 2 | 222.4 | 2.9 | 25.9 | 3.0 |
| 1 1 −7 | 2.3467 | 38.32 | 2 | 214.2 | 2.7 | 29.9 | 3.9 |
| 1 −2 6 | 2.3424 | 38.40 | 2 | 165.1 | 1.6 | 23.2 | 2.4 |
| 0 3 3 | 2.3132 | 38.90 | 2 | 330.5 | 6.1 | 38.4 | 6.4 |
| 0 2 6 | 2.2896 | 39.32 | 2 | 156.7 | 1.3 | 19.5 | 1.6 |
| 1 −1 7 | 2.2345 | 40.33 | 2 | 174.2 | 1.6 | 25.5 | 2.6 |
| 1 0 −8 | 2.2315 | 40.39 | 2 | 162.1 | 1.4 | 23.3 | 2.2 |
| 1 2 −6 | 2.2147 | 40.71 | 2 | 176.8 | 1.6 | 23.4 | 2.2 |
| 1 −3 5 | 2.2045 | 40.90 | 2 | 248.0 | 3.1 | 34.4 | 4.7 |
| 2 1 0 | 2.1835 | 41.31 | 2 | 236.0 | 2.7 | 31.6 | 3.9 |
| 1 0 7 | 2.1741 | 41.50 | 2 | 195.1 | 1.9 | 23.2 | 2.1 |
| −1 1 8 | 2.1659 | 41.67 | 2 | 224.6 | 2.4 | 27.5 | 2.9 |
| −1 2 7 | 2.1621 | 41.74 | 2 | 175.0 | 1.5 | 19.9 | 1.5 |
| −2 3 2 | 2.1602 | 41.78 | 2 | 195.6 | 1.8 | 26.9 | 2.7 |
| 0 1 8 | 2.1368 | 42.26 | 2 | 217.1 | 2.2 | 23.3 | 2.0 |
| 1 −2 7 | 2.1251 | 42.50 | 2 | 131.8 | 0.8 | 18.4 | 1.2 |
| 2 1 1 | 2.1240 | 42.53 | 2 | 545.0 | 13.7 | 68.0 | 17.0 |
| 2 0 −6 | 2.1162 | 42.69 | 2 | 401.9 | 7.4 | 51.3 | 9.6 |
| 2 −2 4 | 2.1129 | 42.76 | 2 | 397.4 | 7.2 | 50.6 | 9.3 |
| −2 3 3 | 2.1012 | 43.01 | 2 | 575.7 | 14.9 | 71.8 | 18.6 |
| 0 2 7 | 2.0737 | 43.61 | 2 | 166.8 | 1.2 | 19.2 | 1.3 |
| 1 3 0 | 2.0606 | 43.90 | 2 | 297.2 | 3.8 | 40.8 | 5.8 |
| 1 2 −7 | 2.0599 | 43.92 | 2 | 410.6 | 7.2 | 55.9 | 10.8 |
| 1 −3 6 | 2.0523 | 44.09 | 2 | 304.8 | 3.9 | 39.0 | 5.2 |
| −1 4 1 | 2.0442 | 44.27 | 2 | 278.2 | 3.3 | 34.4 | 4.0 |
| 1 2 5 | 2.0143 | 44.97 | 2 | 266.5 | 2.9 | 34.5 | 4.0 |
| 1 3 1 | 2.0125 | 45.01 | 2 | 190.5 | 1.5 | 22.5 | 1.7 |
| 1 −1 8 | 2.0122 | 45.02 | 2 | 399.5 | 6.5 | 54.1 | 9.7 |
| 1 0 −9 | 2.0095 | 45.08 | 2 | 325.4 | 4.3 | 43.2 | 6.2 |
| −1 3 6 | 2.0004 | 45.30 | 2 | 307.1 | 3.8 | 42.4 | 5.9 |
| −1 4 2 | 1.9966 | 45.39 | 2 | 202.2 | 1.6 | 30.5 | 3.0 |
| 1 −4 3 | 1.9896 | 45.56 | 2 | 163.5 | 1.1 | 20.0 | 1.3 |
| −1 1 9 | 1.9552 | 46.40 | 2 | 151.2 | 0.9 | 23.3 | 1.7 |
| 1 3 −5 | 1.9327 | 46.98 | 2 | 183.1 | 1.2 | 24.6 | 1.9 |
| 1 −4 4 | 1.9216 | 47.26 | 2 | 231.1 | 1.9 | 33.2 | 3.4 |
| 0 4 −4 | 1.8838 | 48.27 | 2 | 189.5 | 1.2 | 23.7 | 1.7 |
| 1 2 6 | 1.8700 | 48.65 | 2 | 241.3 | 2.0 | 35.0 | 3.6 |
| 2 2 −4 | 1.8357 | 49.62 | 2 | 259.3 | 2.2 | 37.3 | 3.9 |
| 2 −4 2 | 1.8188 | 50.11 | 2 | 297.8 | 2.8 | 43.0 | 5.1 |
| 0 4 3 | 1.8103 | 50.37 | 2 | 224.6 | 1.6 | 31.3 | 2.7 |
| 1 1 8 | 1.8103 | 50.37 | 2 | 166.6 | 0.9 | 21.4 | 1.3 |
| −1 2 9 | 1.8020 | 50.61 | 2 | 172.3 | 0.9 | 23.0 | 1.4 |
| 2 0 6 | 1.7908 | 50.95 | 2 | 273.1 | 2.3 | 39.0 | 4.1 |
| −2 2 8 | 1.7791 | 51.31 | 2 | 292.3 | 2.6 | 42.0 | 4.7 |
| 0 2 −10 | 1.7395 | 52.57 | 2 | 480.3 | 6.6 | 63.6 | 10.3 |
| 0 4 4 | 1.7349 | 52.72 | 2 | 355.5 | 3.6 | 47.4 | 5.7 |
| 3 0 −3 | 1.6787 | 54.63 | 2 | 297.9 | 2.3 | 42.9 | 4.4 |
| 3 −1 2 | 1.6691 | 54.97 | 2 | 297.1 | 2.3 | 42.7 | 4.3 |
| 3 −3 0 | 1.6690 | 54.97 | 2 | 292.3 | 2.2 | 40.5 | 3.9 |
| −3 2 5 | 1.6619 | 55.23 | 2 | 307.3 | 2.4 | 44.3 | 4.6 |
| 1 4 −4 | 1.6372 | 56.13 | 2 | 280.2 | 1.9 | 42.0 | 4.1 |
| 1 −5 4 | 1.5932 | 57.83 | 2 | 270.0 | 1.7 | 41.6 | 3.8 |
| 0 5 −1 | 1.5801 | 58.35 | 2 | 156.1 | 0.5 | 24.2 | 1.3 |
| 1 1 10 | 1.5382 | 60.10 | 2 | 200.2 | 0.8 | 30.0 | 1.9 |
| −1 2 11 | 1.5326 | 60.35 | 2 | 243.5 | 1.2 | 35.7 | 2.6 |
| 0 3 9 | 1.5264 | 60.62 | 2 | 168.1 | 0.6 | 25.4 | 1.3 |
| 1 2 9 | 1.5072 | 61.47 | 2 | 190.7 | 0.7 | 28.8 | 1.7 |
| 3 1 −7 | 1.4373 | 64.81 | 2 | 163.0 | 0.5 | 26.5 | 1.3 |
| 2 −2 10 | 1.4157 | 65.93 | 2 | 243.1 | 1.0 | 34.0 | 2.1 |
| 2 0 −12 | 1.4143 | 66.00 | 2 | 214.6 | 0.8 | 29.8 | 1.6 |
| 2 3 4 | 1.4123 | 66.11 | 2 | 188.1 | 0.6 | 31.9 | 1.8 |
| 0 0 13 | 1.4111 | 66.17 | 2 | 152.8 | 0.4 | 26.3 | 1.2 |
| −2 5 6 | 1.3985 | 66.84 | 2 | 186.5 | 0.6 | 31.6 | 1.8 |
| 3 1 −8 | 1.3922 | 67.19 | 2 | 175.9 | 0.5 | 26.7 | 1.3 |
| 3 −4 5 | 1.3852 | 67.57 | 2 | 270.9 | 1.2 | 43.7 | 3.3 |
| −3 5 2 | 1.3799 | 67.87 | 2 | 214.2 | 0.7 | 34.8 | 2.1 |
| 3 −2 7 | 1.3758 | 68.10 | 2 | 199.5 | 0.6 | 30.5 | 1.6 |
| −3 1 10 | 1.3731 | 68.25 | 2 | 259.7 | 1.1 | 40.8 | 2.9 |
| −3 4 7 | 1.3667 | 68.61 | 2 | 187.8 | 0.6 | 28.3 | 1.4 |
| 2 3 −9 | 1.3645 | 68.74 | 2 | 272.1 | 1.2 | 40.1 | 2.7 |
| 0 1 13 | 1.3622 | 68.87 | 2 | 264.8 | 1.1 | 38.7 | 2.5 |
| 2 4 −1 | 1.3594 | 69.03 | 2 | 213.7 | 0.7 | 30.5 | 1.6 |
| 2 −5 7 | 1.3566 | 69.20 | 2 | 303.2 | 1.4 | 44.4 | 3.3 |
| 3 2 −6 | 1.3525 | 69.44 | 2 | 171.0 | 0.5 | 27.9 | 1.3 |
| −2 6 1 | 1.3462 | 69.81 | 2 | 217.1 | 0.7 | 31.1 | 1.6 |

### Limits

As a test, six supercells were drawn from the harmonic phonons' own distribution of displacements, with zero-point motion. This is the rms force that the harmonic constants miss in them, as a share of the whole, at the first of 100, 300 and 600 K where it passes 40%. A large share need not shift an element's mean frequency much.

| T (K) | All atoms of S102 | Li | Ag | In | I | Au |
| --- | --- | --- | --- | --- | --- | --- |
| 300 | 44% | 43% | 71% | 29% | 37% | 45% |

Texture, absorption, anomalous scattering and diffuse scattering are left out. The peaks' angles have no error bar, since the learned potential's relaxed structure is too far from DFT's for their lines to be compared. Neutrons are strongly absorbed by natural In, and that absorption is left out. For these phonons DFT's structure of S102 was relaxed afresh in the learned potential, which changed it by −2.0% in volume and up to 0.46 Å in an atom's place. Only the thermal motion and expansion come from the result, which can differ from the search's structure too. In S102 44% of the rms force at 300 K isn't harmonic, so its values at that temperature and above are rough. No separate long-range electric term is added to the phonons, so the splitting of longitudinal from transverse optical modes is missing at Γ and rough near it.

## Local structure and the atoms' vibrations of polymorph S102

The phonons here are calculated in the learned interatomic potential that was used for the structure search.

Total scattering and X-ray absorption fine structure see distances between atoms, blurred by vibration. Neighbours tend to move together, so the blur is less than their separate motions would give. For two atoms joined by the unit vector d, the mean square relative displacement is σ² = d·U₁·d + d·U₂·d − 2⟨(d·u₁)(d·u₂)⟩, where U is an atom's own mean square displacement and the last term is summed over all the phonons with their phases.

### Polymorph S102

The phonons are the learned potential's, from a supercell of 160 atoms and a mesh of 14×12×4 wave vectors. Distances are those of its static structure, with no thermal expansion.

#### Near contacts

Each row is a set of contacts that symmetry makes equal, in the first shell of its two elements. Two elements are listed if their shortest distance is within 1.25 times the larger of their nearest-neighbour distances. A shell ends at the widest gap in their distances that begins within 1.35 times the shortest. σ² is in Å². The last column is the share of the two atoms' separate motion at 300 K that their moving together removes.

| Pair | Length (Å) | In the primitive cell | σ² at 20 K | σ² at 100 K | σ² at 200 K | σ² at 300 K | σ² at 450 K | σ² at 600 K | Correlation |
| --- | --- | --- | --- | --- | --- | --- | --- | --- | --- |
| Li–Ag | 3.484 | 1 | 0.0130 | 0.0228 | 0.0384 | 0.0553 | 0.0813 | 0.1076 | 33% |
| Li–In | 3.438 | 1 | 0.0092 | 0.0122 | 0.0179 | 0.0246 | 0.0352 | 0.0462 | 58% |
| Li–In | 3.443 | 1 | 0.0092 | 0.0122 | 0.0179 | 0.0246 | 0.0353 | 0.0463 | 58% |
| Li–In | 4.279 | 1 | 0.0118 | 0.0177 | 0.0283 | 0.0401 | 0.0584 | 0.0771 | 50% |
| Li–In | 4.348 | 1 | 0.0123 | 0.0183 | 0.0292 | 0.0414 | 0.0605 | 0.0798 | 52% |
| Li–I | 2.751 | 1 | 0.0092 | 0.0103 | 0.0136 | 0.0181 | 0.0256 | 0.0333 | 81% |
| Li–I | 2.753 | 1 | 0.0097 | 0.0106 | 0.0142 | 0.0190 | 0.0269 | 0.0351 | 80% |
| Li–I | 2.758 | 1 | 0.0096 | 0.0105 | 0.0140 | 0.0187 | 0.0265 | 0.0345 | 80% |
| Li–I | 2.760 | 1 | 0.0097 | 0.0108 | 0.0145 | 0.0195 | 0.0275 | 0.0360 | 82% |
| Li–I | 2.760 | 1 | 0.0097 | 0.0108 | 0.0145 | 0.0195 | 0.0276 | 0.0360 | 81% |
| Li–I | 2.767 | 1 | 0.0096 | 0.0108 | 0.0147 | 0.0197 | 0.0280 | 0.0365 | 83% |
| Li–I | 2.772 | 1 | 0.0097 | 0.0110 | 0.0150 | 0.0202 | 0.0286 | 0.0374 | 83% |
| Li–I | 2.780 | 1 | 0.0097 | 0.0110 | 0.0151 | 0.0202 | 0.0287 | 0.0375 | 77% |
| Li–Au | 3.429 | 1 | 0.0144 | 0.0274 | 0.0475 | 0.0690 | 0.1019 | 0.1350 | 26% |
| Li–Au | 3.642 | 1 | 0.0132 | 0.0235 | 0.0399 | 0.0576 | 0.0848 | 0.1123 | 35% |
| Ag–Ag | 3.156 | 1 | 0.0077 | 0.0258 | 0.0505 | 0.0754 | 0.1129 | 0.1504 | 17% |
| Ag–I | 2.803 | 1 | 0.0026 | 0.0042 | 0.0073 | 0.0107 | 0.0159 | 0.0211 | 88% |
| Ag–I | 2.847 | 1 | 0.0027 | 0.0047 | 0.0084 | 0.0123 | 0.0182 | 0.0242 | 82% |
| Ag–I | 2.854 | 1 | 0.0028 | 0.0050 | 0.0091 | 0.0134 | 0.0199 | 0.0264 | 83% |
| Ag–I | 2.868 | 1 | 0.0028 | 0.0049 | 0.0089 | 0.0130 | 0.0193 | 0.0257 | 83% |
| Ag–I | 2.879 | 1 | 0.0032 | 0.0058 | 0.0106 | 0.0157 | 0.0233 | 0.0310 | 83% |
| Ag–I | 2.920 | 1 | 0.0035 | 0.0071 | 0.0132 | 0.0195 | 0.0291 | 0.0388 | 80% |
| Ag–I | 2.933 | 1 | 0.0035 | 0.0068 | 0.0126 | 0.0186 | 0.0278 | 0.0369 | 78% |
| Ag–I | 2.937 | 1 | 0.0035 | 0.0069 | 0.0128 | 0.0189 | 0.0282 | 0.0375 | 78% |
| Ag–Au | 3.018 | 1 | 0.0043 | 0.0116 | 0.0224 | 0.0333 | 0.0499 | 0.0664 | 55% |
| Ag–Au | 3.022 | 1 | 0.0045 | 0.0123 | 0.0238 | 0.0355 | 0.0531 | 0.0707 | 55% |
| Ag–Au | 3.060 | 1 | 0.0054 | 0.0166 | 0.0324 | 0.0484 | 0.0724 | 0.0964 | 42% |
| Ag–Au | 3.717 | 1 | 0.0062 | 0.0203 | 0.0398 | 0.0594 | 0.0890 | 0.1185 | 23% |
| Ag–Au | 3.807 | 1 | 0.0063 | 0.0210 | 0.0412 | 0.0616 | 0.0923 | 0.1230 | 31% |
| Ag–Au | 3.864 | 1 | 0.0057 | 0.0182 | 0.0355 | 0.0531 | 0.0795 | 0.1059 | 29% |
| In–I | 2.710 | 1 | 0.0015 | 0.0018 | 0.0027 | 0.0038 | 0.0055 | 0.0073 | 94% |
| In–I | 2.713 | 1 | 0.0015 | 0.0018 | 0.0028 | 0.0039 | 0.0057 | 0.0075 | 93% |
| In–I | 2.718 | 1 | 0.0016 | 0.0018 | 0.0028 | 0.0039 | 0.0057 | 0.0075 | 94% |
| In–I | 2.718 | 1 | 0.0016 | 0.0018 | 0.0028 | 0.0039 | 0.0057 | 0.0075 | 94% |
| In–I | 2.723 | 1 | 0.0016 | 0.0019 | 0.0029 | 0.0040 | 0.0059 | 0.0078 | 94% |
| In–I | 2.723 | 1 | 0.0016 | 0.0019 | 0.0029 | 0.0040 | 0.0059 | 0.0077 | 94% |
| In–I | 2.728 | 1 | 0.0016 | 0.0019 | 0.0029 | 0.0041 | 0.0060 | 0.0079 | 94% |
| In–I | 2.731 | 1 | 0.0016 | 0.0019 | 0.0030 | 0.0042 | 0.0061 | 0.0080 | 94% |
| Au–I | 2.564 | 1 | 0.0012 | 0.0014 | 0.0022 | 0.0030 | 0.0044 | 0.0058 | 96% |
| Au–I | 2.566 | 1 | 0.0012 | 0.0014 | 0.0022 | 0.0031 | 0.0044 | 0.0059 | 95% |
| Au–I | 2.566 | 1 | 0.0012 | 0.0014 | 0.0022 | 0.0030 | 0.0044 | 0.0058 | 96% |
| Au–I | 2.570 | 1 | 0.0012 | 0.0014 | 0.0022 | 0.0031 | 0.0045 | 0.0059 | 95% |
| Au–Au | 3.070 | 1 | 0.0041 | 0.0120 | 0.0234 | 0.0350 | 0.0523 | 0.0697 | 53% |

Where a shell is narrow, a measurement sees its thermal σ² and the static variance of its lengths added together. By kind, and split at any gap of over 0.2 Å, these are:

| Pair | Contacts in the primitive cell | Mean length (Å) | Static variance (Å²) | Thermal σ² at 20 K (Å²) | At 300 K | Range of lengths (Å) | Range of σ² at 300 K |
| --- | --- | --- | --- | --- | --- | --- | --- |
| Li–Ag | 1 | 3.484 | 0.0000 | 0.0130 | 0.0553 | 3.484 to 3.484 | 0.0553 to 0.0553 |
| Li–In from 3.44 Å | 2 | 3.441 | 0.0000 | 0.0092 | 0.0246 | 3.438 to 3.443 | 0.0246 to 0.0246 |
| Li–In from 4.28 Å | 2 | 4.313 | 0.0012 | 0.0121 | 0.0407 | 4.279 to 4.348 | 0.0401 to 0.0414 |
| Li–I | 8 | 2.763 | 0.0001 | 0.0096 | 0.0194 | 2.751 to 2.780 | 0.0181 to 0.0202 |
| Li–Au from 3.43 Å | 1 | 3.429 | 0.0000 | 0.0144 | 0.0690 | 3.429 to 3.429 | 0.0690 to 0.0690 |
| Li–Au from 3.64 Å | 1 | 3.642 | 0.0000 | 0.0132 | 0.0576 | 3.642 to 3.642 | 0.0576 to 0.0576 |
| Ag–Ag | 1 | 3.156 | 0.0000 | 0.0077 | 0.0754 | 3.156 to 3.156 | 0.0754 to 0.0754 |
| Ag–I | 8 | 2.880 | 0.0019 | 0.0031 | 0.0153 | 2.803 to 2.937 | 0.0107 to 0.0195 |
| Ag–Au from 3.02 Å | 3 | 3.033 | 0.0004 | 0.0047 | 0.0391 | 3.018 to 3.060 | 0.0333 to 0.0484 |
| Ag–Au from 3.72 Å | 3 | 3.796 | 0.0037 | 0.0061 | 0.0580 | 3.717 to 3.864 | 0.0531 to 0.0616 |
| In–I | 8 | 2.721 | 0.0000 | 0.0016 | 0.0040 | 2.710 to 2.731 | 0.0038 to 0.0042 |
| Au–I | 4 | 2.567 | 0.0000 | 0.0012 | 0.0031 | 2.564 to 2.570 | 0.0030 to 0.0031 |
| Au–Au | 1 | 3.070 | 0.0000 | 0.0041 | 0.0350 | 3.070 to 3.070 | 0.0350 to 0.0350 |

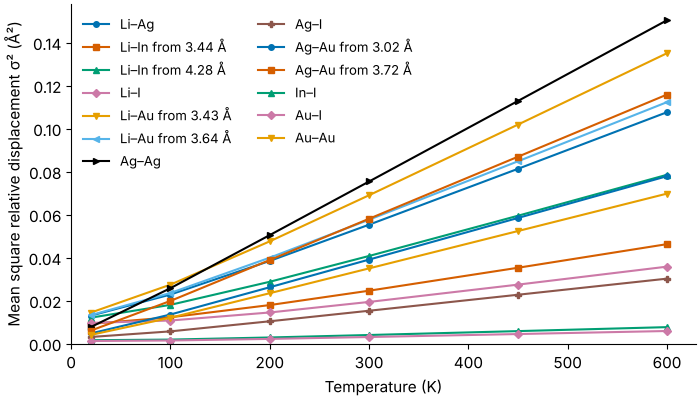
The mean σ² of each kind of near contact in S102. A stiff bond has a small value that rises slowly.

#### Pair distribution

Every pair within 13.5 Å adds a Gaussian of variance σ² at its distance. With ρᵢⱼ(r) the pairs of two elements per Å and per atom, each counted from both of its atoms, ρ the atoms per Å³ and w an element's weight, G(r) = Σ wᵢ·wⱼ·ρᵢⱼ(r)/(⟨w⟩²·r) − 4πr·ρ. Here ρ = 1/36.495. For X-rays w is taken as the atomic number, and for neutrons it is the natural element's scattering length in pymatgen's table. That length is negative for Li, whose pairs with the other elements give negative peaks. At 300 K, in 1/Å²:

| r (Å) | X-rays | neutrons |
| --- | --- | --- |
| 1.20 | −0.41 | −0.41 |
| 1.30 | −0.45 | −0.45 |
| 1.40 | −0.48 | −0.48 |
| 1.50 | −0.52 | −0.52 |
| 1.60 | −0.55 | −0.55 |
| 1.70 | −0.59 | −0.59 |
| 1.80 | −0.62 | −0.62 |
| 1.90 | −0.65 | −0.65 |
| 2.00 | −0.69 | −0.69 |
| 2.10 | −0.72 | −0.72 |
| 2.20 | −0.76 | −0.76 |
| 2.30 | −0.79 | −0.79 |
| 2.40 | −0.80 | −0.81 |
| 2.50 | 0.13 | 0.11 |
| 2.60 | 1.17 | 1.04 |
| 2.70 | 1.57 | 1.18 |
| 2.80 | 0.98 | 0.85 |
| 2.90 | 0.31 | 0.47 |
| 3.00 | 0.00 | 0.21 |
| 3.10 | −0.37 | −0.23 |
| 3.20 | −0.66 | −0.61 |
| 3.30 | −0.85 | −0.88 |
| 3.40 | −0.95 | −1.03 |
| 3.50 | −0.94 | −1.02 |
| 3.60 | −0.82 | −0.87 |
| 3.70 | −0.60 | −0.58 |
| 3.80 | −0.27 | −0.20 |
| 3.90 | 0.10 | 0.22 |
| 4.00 | 0.47 | 0.61 |
| 4.10 | 0.82 | 0.99 |
| 4.20 | 1.15 | 1.33 |
| 4.30 | 1.37 | 1.56 |
| 4.40 | 1.39 | 1.58 |
| 4.50 | 1.24 | 1.41 |
| 4.60 | 0.99 | 1.11 |
| 4.70 | 0.72 | 0.78 |
| 4.80 | 0.48 | 0.48 |
| 4.90 | 0.26 | 0.21 |
| 5.00 | 0.08 | −0.01 |
| 5.10 | 0.00 | −0.09 |
| 5.20 | −0.29 | −0.40 |
| 5.30 | −0.53 | −0.64 |
| 5.40 | −0.59 | −0.67 |
| 5.50 | −0.58 | −0.62 |
| 5.60 | −0.54 | −0.55 |
| 5.70 | −0.51 | −0.47 |
| 5.80 | −0.47 | −0.40 |
| 5.90 | −0.43 | −0.34 |
| 6.00 | −0.42 | −0.33 |
| 6.10 | −0.44 | −0.35 |
| 6.20 | −0.46 | −0.39 |
| 6.30 | −0.42 | −0.40 |
| 6.40 | −0.33 | −0.35 |
| 6.50 | −0.21 | −0.27 |
| 6.60 | −0.13 | −0.21 |
| 6.70 | −0.11 | −0.21 |
| 6.80 | −0.14 | −0.24 |
| 6.90 | −0.19 | −0.26 |
| 7.00 | −0.19 | −0.23 |
| 7.10 | −0.10 | −0.08 |
| 7.20 | 0.11 | 0.18 |
| 7.30 | 0.42 | 0.54 |
| 7.40 | 0.76 | 0.92 |
| 7.50 | 1.03 | 1.21 |
| 7.60 | 1.15 | 1.31 |
| 7.70 | 1.09 | 1.21 |
| 7.80 | 0.89 | 0.96 |
| 7.90 | 0.63 | 0.65 |
| 8.00 | 0.37 | 0.36 |

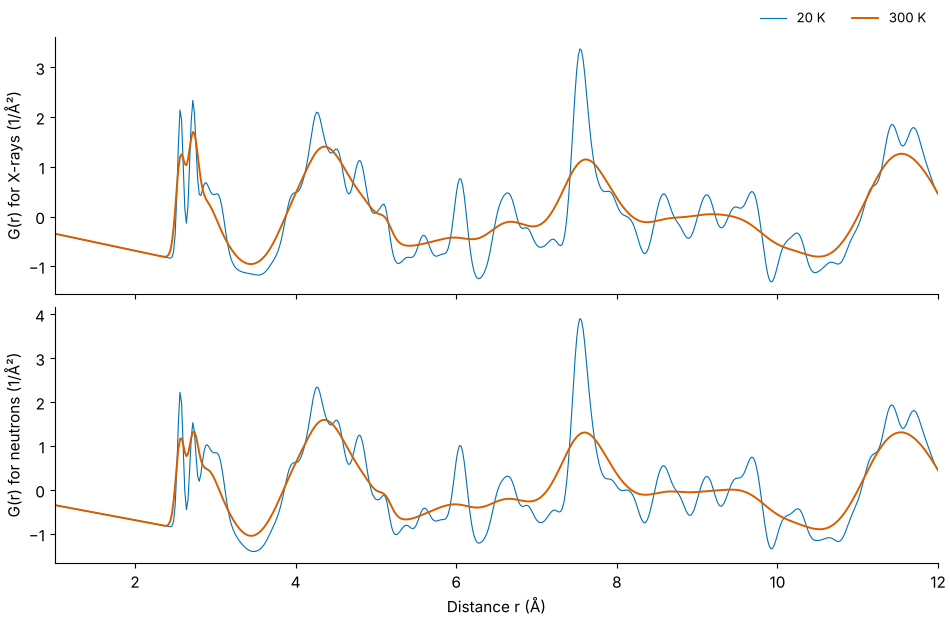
The reduced pair distribution function of S102 at 20 and 300 K, weighted for X-rays and for neutrons. The peaks' widths come from harmonic vibration alone, with no instrument's blur.

#### Kinetic energies and isotopes

An atom's kinetic energy K is half of its share of every mode's energy, and its mean force constant is its mass times its mean square angular frequency. K exceeds the classical 3kT/2 by an amount that, when hot, goes as the force constant over the mass, so among one element's sites the stiffest draws the heavy isotopes most. Modes too soft to count elsewhere are given their classical energy here. For a nominal isotope one unit heavier than the element's mean mass m, whether or not it has one, ln β = (K/kT − 3/2)/(m + 1), to first order in the mass. For the first site below at 300 K that is (44.348/25.852 − 1.5)/(6.94 + 1) = 27.14×10⁻³. Between two phases at equilibrium the difference of their 1000 ln β is the vibrational part of the fractionation, per thousand. In the heaviest elements the nucleus's size matters more.

| Element | Atoms | Nearest neighbour (Å) | K at 20 K (meV) | K at 300 K | K at 600 K | Force constant (N/m) | 1000 ln β at 300 K | At 600 K |
| --- | --- | --- | --- | --- | --- | --- | --- | --- |
| Li | 1 | 2.760 | 25.257 | 44.348 | 80.409 | 32 | 27.14 | 6.95 |
| Li | 1 | 2.751 | 25.134 | 44.222 | 80.339 | 31 | 26.52 | 6.78 |
| Ag | 1 | 2.847 | 6.793 | 39.237 | 77.786 | 39 | 0.16 | 0.04 |
| Ag | 1 | 2.803 | 6.613 | 39.223 | 77.779 | 38 | 0.16 | 0.04 |
| In | 1 | 2.713 | 11.980 | 40.352 | 78.351 | 145 | 0.53 | 0.13 |
| In | 1 | 2.710 | 12.019 | 40.371 | 78.361 | 147 | 0.53 | 0.13 |
| I | 1 | 2.723 | 6.768 | 39.343 | 77.841 | 57 | 0.17 | 0.04 |
| I | 1 | 2.566 | 8.686 | 39.609 | 77.974 | 84 | 0.25 | 0.06 |
| I | 1 | 2.564 | 8.346 | 39.593 | 77.967 | 83 | 0.25 | 0.06 |
| I | 1 | 2.718 | 7.603 | 39.436 | 77.887 | 67 | 0.20 | 0.05 |
| I | 1 | 2.731 | 6.829 | 39.345 | 77.842 | 58 | 0.17 | 0.04 |
| I | 1 | 2.718 | 6.923 | 39.363 | 77.851 | 59 | 0.18 | 0.04 |
| I | 1 | 2.566 | 8.268 | 39.563 | 77.951 | 80 | 0.24 | 0.06 |
| I | 1 | 2.723 | 6.751 | 39.341 | 77.840 | 57 | 0.17 | 0.04 |
| I | 1 | 2.713 | 7.253 | 39.384 | 77.861 | 62 | 0.18 | 0.05 |
| I | 1 | 2.728 | 6.852 | 39.349 | 77.844 | 58 | 0.17 | 0.04 |
| I | 1 | 2.570 | 8.853 | 39.633 | 77.986 | 87 | 0.26 | 0.07 |
| I | 1 | 2.710 | 6.873 | 39.365 | 77.852 | 60 | 0.18 | 0.04 |
| Au | 1 | 2.564 | 6.717 | 39.418 | 77.879 | 101 | 0.13 | 0.03 |
| Au | 1 | 2.566 | 6.789 | 39.420 | 77.880 | 102 | 0.13 | 0.03 |

### Limits

As a test, six supercells were drawn from the harmonic phonons' own distribution of displacements, with zero-point motion. This is the rms force that the harmonic constants miss in them, as a share of the whole, at the first of 100, 300 and 600 K where it passes 40%. A large share need not shift an element's mean frequency much.

| T (K) | All atoms of S102 | Li | Ag | In | I | Au |
| --- | --- | --- | --- | --- | --- | --- |
| 300 | 44% | 43% | 71% | 29% | 37% | 45% |

The motion is harmonic, so the peaks are symmetric. These values have no error bar of their own. For these phonons DFT's structure of S102 was relaxed afresh in the learned potential, which changed it by −2.0% in volume and up to 0.46 Å in an atom's place. The phonons are those of the result, which can differ from the search's structure too. In S102 44% of the rms force at 300 K isn't harmonic, so its values at that temperature and above are rough. No separate long-range electric term is added to the phonons, so the splitting of longitudinal from transverse optical modes is missing at Γ and rough near it. Neutrons are strongly absorbed by natural In, and that absorption is left out.

## Optical properties of LiInAgAuI6 in polymorph S102

It is one ordered structure, in space group P1.

#### Set-up

The cell has 20 atoms, and these vectors in Å, which fix the axes x, y and z and all fractional coordinates: a₁ = (5.2912, 0.0101, -0.0079); a₂ = (-2.5580, 7.7621, -0.0387); a₃ = (-2.5654, -1.8539, 18.1345). The ground state is that of r²SCAN+rVV10 in VASP, at 600 eV on a 5×3×2 mesh, with 192 valence electrons.

```
       N       E                     dE             d eps       ncg     rms          rms(c)
DAV:   1    -0.492638714327E+03   -0.49264E+03   -0.51956E+00  6480   0.224E+01    0.595E+00
DAV:   2    -0.492635198035E+03    0.35163E-02   -0.15869E+00  7250   0.866E+00    0.445E+00
DAV:   3    -0.492585266852E+03    0.49931E-01   -0.12682E-01  7280   0.427E+00    0.306E+00
DAV:   4    -0.492539222211E+03    0.46045E-01   -0.11695E-01  7040   0.517E+00    0.389E-01
DAV:   5    -0.492551856395E+03   -0.12634E-01   -0.14695E-01  6380   0.151E+00    0.856E-01
DAV:   6    -0.492551880482E+03   -0.24087E-04   -0.10334E-02  7280   0.785E-01    0.843E-01
DAV:   7    -0.492552052060E+03   -0.17158E-03   -0.10095E-03  6350   0.167E-01    0.893E-01
DAV:   8    -0.492551740636E+03    0.31142E-03   -0.30266E-04  6600   0.239E-01    0.835E-01
DAV:   9    -0.492550503912E+03    0.12367E-02   -0.19566E-03  6880   0.510E-01    0.583E-01
DAV:  10    -0.492550455258E+03    0.48654E-04   -0.10501E-03  6590   0.161E-01    0.489E-01
DAV:  11    -0.492550387424E+03    0.67834E-04   -0.15266E-04  6560   0.967E-02    0.416E-01
DAV:  12    -0.492550338418E+03    0.49006E-04   -0.98661E-06  3080   0.657E-02    0.369E-01
DAV:  13    -0.492550192372E+03    0.14605E-03   -0.52167E-04  6990   0.222E-01    0.165E-01
DAV:  14    -0.492550256638E+03   -0.64266E-04   -0.70044E-04  6640   0.168E-01    0.854E-02
DAV:  15    -0.492550263435E+03   -0.67970E-05   -0.77229E-05  4290   0.396E-02    0.926E-02
DAV:  16    -0.492550263763E+03   -0.32829E-06   -0.36766E-06  2590   0.463E-02
   1 F= -.49255026E+03 E0= -.49255026E+03  d E =-.235657E-15
```

Its density was then held while many empty bands were found on other meshes. ε₂ is the sum of the squared dipoles of all the vertical transitions at each energy, integrated by tetrahedra, and ε₁ follows from it by the Kramers–Kronig relation. This treats electrons and holes as independent, so it has no excitons, no local fields and no transitions that need a phonon. These are the optical run's main settings.

```
ENCUT = 600
NBANDS = 310
ISMEAR = -5
SIGMA = 0.03
METAGGA = R2SCAN
LUSE_VDW = True
BPARAM = 11.95
CPARAM = 0.0093
ICHARG = 11
LOPTICS = True
OMEGAMAX = 120
NEDOS = 12001
CSHIFT = 1e-06
```

#### Convergence

On the 4×3×1 mesh VASP's real part begins with the static tensor:

```
  frequency dependent      REAL DIELECTRIC FUNCTION (independent particle, no local field effects) density-density
     E(ev)        X           Y           Z          XY          YZ          ZX
    0.000000    4.664879    5.119327    4.832093    0.038459    0.187333    0.027192
```

On the 6×4×2 mesh VASP's real part begins with the static tensor:

```
  frequency dependent      REAL DIELECTRIC FUNCTION (independent particle, no local field effects) density-density
     E(ev)        X           Y           Z          XY          YZ          ZX
    0.000000    4.662708    5.128835    4.832536    0.041087    0.187978    0.027274
```

| Mesh | Distinct points | Bands | Complete to (eV) | Least direct gap (eV) | ε₁(0) along x | Along y | Along z | Mean |
| --- | --- | --- | --- | --- | --- | --- | --- | --- |
| 4×3×1 | 7 | 320 | 24.94 | 2.341 | 4.665 | 5.119 | 4.832 | 4.872 |
| 6×4×2 | 28 | 360 | 27.19 | 2.270 | 4.663 | 5.129 | 4.832 | 4.875 |

A run is complete up to its top band's lowest level, measured from the valence top. VASP rounds the number of bands up to suit its processors, so two meshes can have unlike numbers. The finer mesh is the one used from here on. As a check, the static limit was also summed directly from the dipoles at the mesh's points, as ε = 1 + (8π e²/V) Σ w r²/ΔE, where r² is the squared dipole as a mean over x, y and z, with e² = 14.400 eV Å, V = 744.70 Å³ and w each point's weight with its spins. That gives 4.877, against 4.875 from VASP. Up to 22 eV, where both runs are complete, this sum is 4.838 on the coarser mesh and 4.830 on the finer. The table shows how this sum and the oscillator strengths build up with the transitions' energy.

| Up to (eV) | ε₁(0) so far | Electrons' worth of strength |
| --- | --- | --- |
| 3 | 1.135 | 0.57 |
| 4 | 1.625 | 3.88 |
| 5 | 2.216 | 10.35 |
| 6 | 2.836 | 20.36 |
| 7 | 3.344 | 31.97 |
| 8 | 3.799 | 45.77 |
| 9 | 4.124 | 58.33 |
| 10 | 4.324 | 68.02 |
| 12 | 4.567 | 83.58 |
| 14 | 4.681 | 93.90 |
| 16 | 4.747 | 101.80 |
| 18 | 4.785 | 107.69 |
| 20 | 4.811 | 112.77 |
| 22 | 4.830 | 117.24 |
| 24 | 4.844 | 121.05 |
| 26 | 4.854 | 124.45 |
| 28 | 4.862 | 127.58 |
| 30 | 4.867 | 129.95 |
| all | 4.877 | 140.07 |

A complete set of bands would give about the cell's 192 electrons, so 52 are missing, all in transitions above 27.19 eV. One electron's strength at the energy ΔE adds (4π e² ħ²/mV)/ΔE² = 1.85 eV²/ΔE² to the static permittivity. So the permittivity here is too low, by at most 52 × 1.85/27.19² = 0.13, and by less as far as those transitions lie higher.

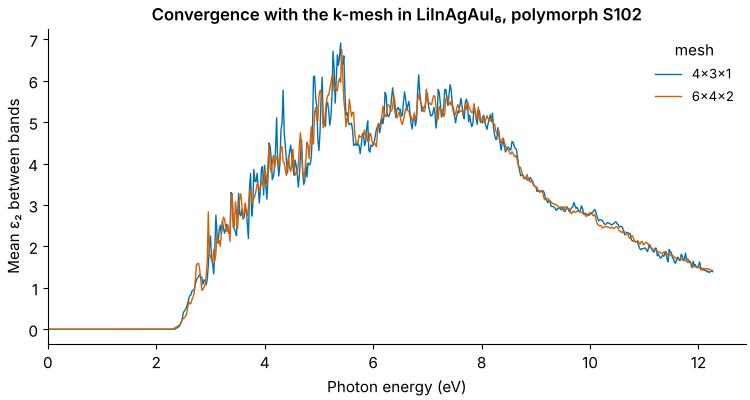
The mean ε₂ of transitions between bands on each k-mesh, as calculated, with no shift and no further smoothing.

#### The gap

The band edges were sought on the finer mesh and in a further run at the held density, at Γ and at the band edges' own points. These are VASP's levels in eV round the gap, where the edges and the least direct gap lie.

```
 k-point     2 :       0.5000    0.0000    0.0000
  band No.  band energies     occupation
     95       1.3260      2.00000
     96       1.7272      2.00000
     97       4.0683      0.00000
     98       4.2613      0.00000
 k-point     3 :       0.0000    0.0000    0.0000
  band No.  band energies     occupation
     95       1.3712      2.00000
     96       1.4934      2.00000
     97       3.9245      0.00000
     98       4.3381      0.00000
 k-point     1 :       0.5000    0.0000    0.5000
  band No.  band energies     occupation
     95       1.3340      2.00000
     96       1.7246      2.00000
     97       3.9950      0.00000
     98       4.3595      0.00000
```

So r²SCAN+rVV10 has the valence top at (0.5, 0, 0) and the conduction bottom at Γ, and its gap is 3.9245 − 1.7272 = 2.197 eV. The least direct gap is 2.270 eV, at (0.5, 0, 0.5).

A semilocal functional tends to make gaps too narrow, so the levels were calculated again in the hybrid HSE06. A gap needs fewer k-points than a spectrum does. It was run at 500 eV on a 4×2×1 mesh, with the band edges' own points added at no weight where the mesh lacks them. r²SCAN was run first with the same settings and no rVV10, to give the starting orbitals and a gap to compare with.

```
 k-point     3 :       0.5000    0.0000    0.0000
  band No.  band energies     occupation
     95       1.3323      2.00000
     96       1.7318      2.00000
     97       4.0886      0.00000
     98       4.2811      0.00000
 k-point     1 :       0.0000    0.0000    0.0000
  band No.  band energies     occupation
     95       1.3754      2.00000
     96       1.4976      2.00000
     97       3.9533      0.00000
     98       4.3521      0.00000
```

Its gap is 3.9533 − 1.7318 = 2.221 eV, and its least direct gap among these few points 2.357 eV. The hybrid then took these settings and cycles.

```
ENCUT = 500
NBANDS = 110
GGA = PE
LHFCALC = True
HFSCREEN = 0.20787
PRECFOCK = Fast
```

```
       N       E                     dE             d eps       ncg     rms          rms(c)
DAV:   1    -0.498311060762E+02   -0.49831E+02   -0.26233E+00  2370   0.195E+01    0.586E+00
DAV:   2    -0.498889216171E+02   -0.57816E-01   -0.47540E-01  2380   0.395E+00    0.474E+00
DAV:   3    -0.498931262641E+02   -0.42046E-02   -0.58497E-02  2630   0.200E+00    0.357E+00
DAV:   4    -0.498922793871E+02    0.84688E-03   -0.10871E-02  2360   0.919E-01    0.264E+00
DAV:   5    -0.498917414334E+02    0.53795E-03   -0.25052E-03  1400   0.581E-01    0.191E+00
DAV:   6    -0.498915419733E+02    0.19946E-03   -0.18527E-03  1400   0.420E-01    0.144E+00
DAV:   7    -0.498914555679E+02    0.86405E-04   -0.42530E-04  1000   0.382E-01
   1 F= -.49891456E+02 E0= -.49891456E+02  d E =-.170182E-19
```

These are its levels at every point that was run.

```
 k-point     1 :       0.0000    0.0000    0.0000
  band No.  band energies     occupation
     95       0.9494      2.00000
     96       1.0770      2.00000
     97       4.1290      0.00000
     98       4.5880      0.00000
 k-point     2 :       0.2500    0.0000    0.0000
  band No.  band energies     occupation
     95       0.9248      2.00000
     96       1.1789      2.00000
     97       4.4468      0.00000
     98       4.4895      0.00000
 k-point     3 :       0.5000    0.0000    0.0000
  band No.  band energies     occupation
     95       0.9012      2.00000
     96       1.3270      2.00000
     97       4.3029      0.00000
     98       4.4858      0.00000
 k-point     4 :       0.0000    0.5000    0.0000
  band No.  band energies     occupation
     95       0.9377      2.00000
     96       1.0273      2.00000
     97       4.3935      0.00000
     98       4.6123      0.00000
 k-point     5 :       0.2500    0.5000    0.0000
  band No.  band energies     occupation
     95       0.9926      2.00000
     96       1.0705      2.00000
     97       4.4512      0.00000
     98       4.4921      0.00000
 k-point     6 :       0.5000    0.5000    0.0000
  band No.  band energies     occupation
     95       1.0115      2.00000
     96       1.1030      2.00000
     97       4.2284      0.00000
     98       4.6138      0.00000
```

The valence top lies at (0.5, 0, 0) and the conduction bottom at Γ, so the gap is 4.1290 − 1.3270 = 2.802 eV. Among these points the least direct gap is 2.976 eV, at (0.5, 0, 0). At the same settings the hybrid thus changes the gap by +0.581 eV. Those settings, with no rVV10, a lower cutoff and fewer points, take the gap from r²SCAN+rVV10's 2.197 to 2.221 eV, which no error bar here covers. Against the gap of the spectrum's own bands, HSE06's lies 2.8020 − 2.1973 = 0.6047 eV higher. Moving all their empty levels up by that puts their least direct gap at 2.270 + 0.605 = 2.88 eV.

For an error bar both were run again on a 3×2×1 mesh. First r²SCAN, then HSE06:

```
 k-point     5 :       0.5000    0.0000    0.0000
  band No.  band energies     occupation
     95       1.3331      2.00000
     96       1.7325      2.00000
     97       4.0882      0.00000
     98       4.2810      0.00000
 k-point     1 :       0.0000    0.0000    0.0000
  band No.  band energies     occupation
     95       1.3762      2.00000
     96       1.4985      2.00000
     97       3.9530      0.00000
     98       4.3518      0.00000
```

```
 k-point     5 :       0.5000    0.0000    0.0000
  band No.  band energies     occupation
     95       0.9015      2.00000
     96       1.3272      2.00000
     97       4.3027      0.00000
     98       4.4858      0.00000
 k-point     1 :       0.0000    0.0000    0.0000
  band No.  band energies     occupation
     95       0.9495      2.00000
     96       1.0768      2.00000
     97       4.1293      0.00000
     98       4.5880      0.00000
```

Here the gaps are 3.9530 − 1.7325 = 2.220 eV and 4.1293 − 1.3272 = 2.802 eV, so the hybrid's change is +0.582 eV. HSE06's gaps on the two meshes differ by |2.8020 − 2.8021| = 0.0001 eV.

Heavy atoms' orbitals make up part of the band edges, so r²SCAN was also run with spinors and spin–orbit coupling, self-consistently on a 3×2×1 mesh with the band edges' own points added. These are the edges without the coupling, and then with it, where each level holds one electron.

```
 k-point     5 :       0.5000    0.0000    0.0000
  band No.  band energies     occupation
     95       1.3332      2.00000
     96       1.7326      2.00000
     97       4.0882      0.00000
     98       4.2810      0.00000
 k-point     1 :       0.0000    0.0000    0.0000
  band No.  band energies     occupation
     95       1.3762      2.00000
     96       1.4986      2.00000
     97       3.9530      0.00000
     98       4.3517      0.00000
```

```
 k-point     7 :       0.5000    0.0000    0.0000
  band No.  band energies     occupation
    189       1.4858      1.00000
    190       1.4858      1.00000
    191       1.8183      1.00000
    192       1.8183      1.00000
    193       4.1091      0.00000
    194       4.1091      0.00000
    195       4.3023      0.00000
    196       4.3023      0.00000
 k-point     1 :       0.0000    0.0000    0.0000
  band No.  band energies     occupation
    189       1.5372      1.00000
    190       1.5372      1.00000
    191       1.6884      1.00000
    192       1.6884      1.00000
    193       3.9761      0.00000
    194       3.9761      0.00000
    195       4.3798      0.00000
    196       4.3798      0.00000
```

The gap goes from 3.9530 − 1.7326 = 2.220 eV to 3.9761 − 1.8183 = 2.158 eV, a change of -0.063 eV. Added to HSE06's gap, that gives 2.74 eV. The spectrum below leaves the coupling out.

#### Which transitions are allowed

A transition's oscillator strength along an axis is f = ΔE |r|² / (ħ²/2m), with r the dipole between its two states, read from VASP's file WAVEDER. It is added up over degenerate levels, for one spin. ħ²/2m is 3.810 eV Å². Here and below, physical constants are CODATA's. V1 is the highest filled band and C1 the lowest empty one. Here a transition counts as allowed if f reaches 0.05 along some axis, as forbidden if it stays under 0.001, and as weak in between. These are the lowest at the points of the further run, among those from at most the 11 highest filled bands to at most the 7 lowest empty ones, with r²SCAN+rVV10's own energies.

At (0.5, 0, 0.5):

| ΔE (eV) | From | To | r² along x, y, z (Å²) | f along x | f along y | f along z | Kind |
| --- | --- | --- | --- | --- | --- | --- | --- |
| 2.270 | V1 (I p 57%, Ag d 22% and Au d 16%) | C1 (In s 47% and I p 39%) | 0.0180, 0.2504, 0.1349 | 0.0107 | 0.1492 | 0.0804 | allowed |
| 2.635 | V1 (I p 57%, Ag d 22% and Au d 16%) | C2 (In s 49% and I p 44%) | 0.0159, 0.0104, 0.0000 | 0.0110 | 0.0072 | 0.0000 | weak |
| 2.661 | V2 (I p 73%, Au d 13% and Ag d 12%) | C1 (In s 47% and I p 39%) | 0.0060, 0.0015, 0.0366 | 0.0042 | 0.0011 | 0.0256 | weak |
| 2.727 | V3 (I p 68%, Au d 17% and Ag d 14%) | C1 (In s 47% and I p 39%) | 0.0531, 0.0555, 0.3147 | 0.0380 | 0.0397 | 0.2253 | allowed |
| 2.802 | V1 (I p 57%, Ag d 22% and Au d 16%) | C3 (I p 45% and Ag s 10%) | 0.0076, 0.1856, 0.0006 | 0.0056 | 0.1365 | 0.0004 | allowed |
| 2.828 | V4 (I p 64%, Au d 20% and Ag d 12%) | C1 (In s 47% and I p 39%) | 0.0007, 0.1094, 0.2645 | 0.0005 | 0.0812 | 0.1963 | allowed |
| 2.918 | V5 (I p 85%) | C1 (In s 47% and I p 39%) | 0.0094, 0.0148, 0.0065 | 0.0072 | 0.0113 | 0.0050 | weak |
| 2.956 | V6 (I p 90%) | C1 (In s 47% and I p 39%) | 0.3264, 0.0637, 0.0138 | 0.2532 | 0.0494 | 0.0107 | allowed |
| 3.025 | V2 (I p 73%, Au d 13% and Ag d 12%) | C2 (In s 49% and I p 44%) | 0.0339, 0.0016, 0.0013 | 0.0270 | 0.0013 | 0.0010 | weak |
| 3.042 | V7 (I p 84%) | C1 (In s 47% and I p 39%) | 0.0360, 0.0716, 0.0432 | 0.0287 | 0.0572 | 0.0345 | allowed |
| 3.043 | V1 (I p 57%, Ag d 22% and Au d 16%) | C4 (I p 42%, Au d 16% and Au s 14%) | 0.0016, 0.0278, 0.0349 | 0.0013 | 0.0222 | 0.0279 | weak |
| 3.082 | V8 (I p 62%, Au d 17% and Ag d 16%) | C1 (In s 47% and I p 39%) | 0.3601, 0.0114, 0.0164 | 0.2912 | 0.0092 | 0.0133 | allowed |

At (0.5, 0, 0):

| ΔE (eV) | From | To | r² along x, y, z (Å²) | f along x | f along y | f along z | Kind |
| --- | --- | --- | --- | --- | --- | --- | --- |
| 2.341 | V1 (I p 58%, Ag d 22% and Au d 16%) | C1 (In s 50% and I p 41%) | 0.0235, 0.0061, 0.1390 | 0.0144 | 0.0037 | 0.0854 | allowed |
| 2.534 | V1 (I p 58%, Ag d 22% and Au d 16%) | C2 (I p 41% and In s 38%) | 0.0051, 0.2721, 0.0024 | 0.0034 | 0.1810 | 0.0016 | allowed |
| 2.742 | V2 (I p 72%, Au d 15% and Ag d 11%) | C1 (In s 50% and I p 41%) | 0.0728, 0.0018, 0.0128 | 0.0524 | 0.0013 | 0.0092 | allowed |
| 2.800 | V3 (I p 68%, Au d 15% and Ag d 14%) | C1 (In s 50% and I p 41%) | 0.0013, 0.0176, 0.0007 | 0.0010 | 0.0129 | 0.0005 | weak |
| 2.838 | V1 (I p 58%, Ag d 22% and Au d 16%) | C3 (I p 46% and In s 19%) | 0.0076, 0.1092, 0.0040 | 0.0057 | 0.0813 | 0.0030 | allowed |
| 2.889 | V4 (I p 66%, Au d 19% and Ag d 11%) | C1 (In s 50% and I p 41%) | 0.1187, 0.0051, 0.0204 | 0.0900 | 0.0039 | 0.0155 | allowed |
| 2.935 | V2 (I p 72%, Au d 15% and Ag d 11%) | C2 (I p 41% and In s 38%) | 0.0340, 0.0091, 0.0000 | 0.0262 | 0.0070 | 0.0000 | weak |
| 2.990 | V5 (I p 88%) | C1 (In s 50% and I p 41%) | 0.0091, 0.1435, 0.0296 | 0.0071 | 0.1126 | 0.0232 | allowed |
| 2.993 | V3 (I p 68%, Au d 15% and Ag d 14%) | C2 (I p 41% and In s 38%) | 0.0194, 0.0927, 0.2321 | 0.0152 | 0.0728 | 0.1823 | allowed |
| 3.039 | V6 (I p 82%) | C1 (In s 50% and I p 41%) | 0.2099, 0.0151, 0.0000 | 0.1674 | 0.0121 | 0.0000 | allowed |
| 3.059 | V1 (I p 58%, Ag d 22% and Au d 16%) | C4 (I p 43%, Au d 15% and Au s 14%) | 0.0015, 0.0308, 0.0497 | 0.0012 | 0.0247 | 0.0399 | weak |
| 3.082 | V4 (I p 66%, Au d 19% and Ag d 11%) | C2 (I p 41% and In s 38%) | 0.0059, 0.0353, 0.1457 | 0.0048 | 0.0285 | 0.1179 | allowed |

At Γ:

| ΔE (eV) | From | To | r² along x, y, z (Å²) | f along x | f along y | f along z | Kind |
| --- | --- | --- | --- | --- | --- | --- | --- |
| 2.431 | V1 (I p 72% and Ag d 17%) | C1 (In s 45%, I p 37% and I s 10%) | 0.6310, 0.0320, 0.0696 | 0.4027 | 0.0204 | 0.0444 | allowed |
| 2.553 | V2 (I p 65%, Ag d 19% and Au d 13%) | C1 (In s 45%, I p 37% and I s 10%) | 0.0063, 0.0034, 0.8349 | 0.0042 | 0.0022 | 0.5595 | allowed |
| 2.630 | V3 (I p 76% and Ag d 17%) | C1 (In s 45%, I p 37% and I s 10%) | 1.0345, 0.0856, 0.0386 | 0.7141 | 0.0590 | 0.0266 | allowed |
| 2.708 | V4 (I p 54%, Au d 23% and Ag d 20%) | C1 (In s 45%, I p 37% and I s 10%) | 0.0008, 0.0331, 0.2365 | 0.0006 | 0.0235 | 0.1681 | allowed |
| 2.768 | V5 (I p 85%) | C1 (In s 45%, I p 37% and I s 10%) | 0.1202, 0.4217, 0.0350 | 0.0873 | 0.3064 | 0.0254 | allowed |
| 2.837 | V6 (I p 86%) | C1 (In s 45%, I p 37% and I s 10%) | 0.0688, 1.2773, 0.0003 | 0.0512 | 0.9511 | 0.0002 | allowed |
| 2.845 | V1 (I p 72% and Ag d 17%) | C2 (In s 49% and I p 44%) | 0.0311, 0.0316, 0.0014 | 0.0232 | 0.0236 | 0.0011 | weak |
| 2.938 | V7 (I p 64% and Au d 24%) | C1 (In s 45%, I p 37% and I s 10%) | 0.0004, 0.0365, 0.0980 | 0.0003 | 0.0281 | 0.0755 | allowed |
| 2.956 | V8 (I p 56% and Au d 31%) | C1 (In s 45%, I p 37% and I s 10%) | 0.0050, 0.0218, 0.1374 | 0.0039 | 0.0169 | 0.1066 | allowed |
| 2.967 | V2 (I p 65%, Ag d 19% and Au d 13%) | C2 (In s 49% and I p 44%) | 0.0080, 0.0018, 0.0126 | 0.0062 | 0.0014 | 0.0098 | weak |
| 3.043 | V3 (I p 76% and Ag d 17%) | C2 (In s 49% and I p 44%) | 0.0263, 0.0289, 0.0003 | 0.0210 | 0.0231 | 0.0002 | weak |
| 3.079 | V9 (I p 83%) | C1 (In s 45%, I p 37% and I s 10%) | 0.0164, 0.0498, 0.1514 | 0.0132 | 0.0403 | 0.1224 | allowed |

The lowest transition, at (0.5, 0, 0.5), goes from I p 57%, Ag d 22% and Au d 16% to In s 47% and I p 39%. It is allowed, with f = 0.149 along y.

#### The spectrum

These are rows of VASP's imaginary part, every 0.1 eV and then every 0.5, on the 6×4×2 mesh, from just under the gap, before any shift.

```
  frequency dependent IMAGINARY DIELECTRIC FUNCTION (independent particle, no local field effects) density-density
     E(ev)      X         Y         Z        XY        YZ        ZX
    2.000000    0.000000    0.000000    0.000000    0.000000    0.000000    0.000000
    2.100000    0.000000    0.000000    0.000000    0.000000    0.000000    0.000000
    2.200000    0.000000    0.000000    0.000000    0.000000    0.000000    0.000000
    2.300000    0.002088    0.006834    0.006760    0.001140   -0.004740   -0.002085
    2.400000    0.035028    0.098666    0.105551    0.013760   -0.066133   -0.031121
    2.500000    0.198094    0.267764    0.320798    0.042208   -0.052643   -0.046519
    2.600000    0.796017    0.797194    0.534191    0.317658    0.121991   -0.066992
    2.700000    0.714290    0.576070    1.291702   -0.094000    0.010807    0.189884
    2.800000    1.504925    1.159569    1.546134   -0.191304   -0.081973    0.063886
    2.900000    1.140237    1.072631    1.001387    0.019658    0.084824    0.072790
    3.000000    1.732328    2.352726    1.527559    0.090367    0.222035   -0.090367
    3.100000    1.552617    2.118659    1.486692    0.258381    0.036114   -0.083640
    3.200000    1.758365    2.764016    2.349204   -0.086951   -0.177084    0.139387
    3.300000    2.022020    2.644102    2.446812    0.510178   -0.037955    0.211762
    3.400000    2.338415    3.352572    4.183756    0.490672    0.705012    0.858108
    3.500000    1.738150    2.744586    2.565024    0.167569    0.930306    0.321581
    3.600000    1.957530    3.202403    2.720289    0.419983    0.913657    0.343188
    3.700000    2.396031    3.784384    2.605729    0.040274    0.675481   -0.032569
    3.800000    2.806668    3.703778    2.970183    0.085977    0.637723    0.142399
    3.900000    3.557561    3.701363    2.801566    0.313626    0.851308    0.071712
    4.000000    3.913881    4.091508    3.569729    0.159712    0.712809   -0.176954
    4.100000    3.337593    4.741623    3.430859    0.066892    0.482211    0.056877
    4.200000    4.378293    4.610669    3.327962   -0.483813    0.384823    0.033187
    4.300000    4.751904    4.684843    3.847860    0.011920    1.110270    0.208153
    4.400000    3.503886    4.495700    2.783047    0.062811    0.615610   -0.102414
    4.500000    3.619873    5.211963    3.179669   -0.060774    0.802949   -0.186893
    4.600000    3.038100    4.792456    3.315624   -0.009645    0.994642   -0.054921
    4.700000    3.001863    4.396638    3.961507   -0.008231    0.839144   -0.137329
    4.800000    3.669155    5.612047    4.201346    0.146649    0.685882    0.297106
    4.900000    3.472009    5.117498    4.609598   -0.167388    0.403097   -0.071297
    5.000000    4.315926    6.127527    6.697672   -0.125465    0.335076   -0.094280
    5.100000    4.862043    5.318931    4.641773   -0.006251    0.455192    0.243819
    5.200000    4.793280    6.959392    5.732815   -0.177664    0.650993   -0.185402
    5.300000    4.775439    7.153231    5.611114   -0.347675    0.629331   -0.240404
    5.400000    4.243042    7.146174    5.974379   -0.284455   -0.173753   -0.327670
    5.500000    4.026413    5.496035    4.871245   -0.392389    0.254808   -0.167257
    5.600000    4.721714    5.447445    5.132284    0.071323   -0.149210    0.060836
    5.700000    4.186149    5.076749    4.520707    0.200283    0.418672   -0.039532
    5.800000    4.736074    5.216088    4.014692    0.274102    0.701667    0.063649
    5.900000    4.835886    4.816866    3.921275    0.294284    0.646454    0.003927
    6.000000    4.894782    4.416283    4.028226    0.244314    0.500711    0.083338
    6.100000    5.344588    5.294010    4.344585   -0.096527    0.613306    0.083553
    6.200000    5.048549    5.212437    5.356569   -0.096176    0.216721    0.027309
    6.300000    5.065416    5.681604    5.563737   -0.128560    0.021591   -0.011966
    6.400000    5.226808    5.656010    5.679254   -0.216809   -0.441777    0.232535
    6.500000    4.820108    5.075658    5.470536    0.053303   -0.457384   -0.145886
    6.600000    4.659297    5.851659    5.541495   -0.134186   -0.051313   -0.115595
    6.700000    4.811572    5.387355    5.229040    0.150991    0.017494   -0.186570
    6.800000    4.809092    4.974701    5.560391    0.041235   -0.173239   -0.029856
    6.900000    5.034646    5.586779    5.574669   -0.048478   -0.149489   -0.149089
    7.000000    4.749312    5.909973    5.974915    0.094139   -0.223827   -0.030441
    7.100000    5.067731    6.078162    5.618523    0.148685   -0.123587   -0.223176
    7.200000    4.702588    5.186544    5.225131    0.257000   -0.127620    0.144194
    7.300000    4.845606    4.979251    5.611330    0.336204   -0.394810   -0.061735
    7.400000    4.967728    5.122712    6.234243    0.176882   -0.348068   -0.203700
    7.500000    4.620677    5.004663    5.853041    0.191210   -0.469176    0.026783
    7.600000    4.883334    5.254409    5.548591    0.086824   -0.194573    0.101287
    7.700000    5.319829    5.553269    5.615497    0.190858    0.161999    0.126166
    7.800000    5.012135    5.713863    5.114584    0.040149    0.122603   -0.159138
    7.900000    5.014768    4.988879    5.169559   -0.081920   -0.207178   -0.202547
    8.000000    5.486919    4.876641    4.641582    0.033549    0.022519    0.118225
    8.100000    5.698954    5.059291    4.767442    0.022979    0.149660    0.228178
    8.200000    5.732740    4.777207    4.628693   -0.038791    0.032121    0.060477
    8.300000    5.304617    4.584689    4.436684   -0.023828    0.209782    0.073575
    8.400000    5.100442    4.544471    4.250191   -0.027532    0.159079    0.173597
    8.500000    4.820165    4.284682    3.845385    0.002221    0.177744    0.060839
    8.600000    4.813818    4.079528    3.672678   -0.046350    0.102225    0.028834
    8.700000    4.452271    3.723704    3.600359   -0.100711   -0.051546    0.094715
    8.800000    3.913129    3.555847    3.448631    0.015500    0.055860    0.040923
    8.900000    3.600416    3.561114    3.482653    0.051689    0.005608    0.011944
    9.000000    3.495511    3.384366    3.479749    0.053324    0.069026   -0.011704
    9.100000    3.320033    3.318292    3.422464    0.020165    0.127126   -0.034799
    9.200000    3.088075    3.169339    3.185035   -0.122642    0.123166   -0.000329
    9.300000    3.051088    3.021221    3.045903   -0.044537    0.079221    0.004461
    9.400000    2.937106    2.935722    3.032557   -0.000937    0.142623    0.017709
    9.500000    2.895997    2.819190    2.858346   -0.017779    0.054952    0.015696
    9.600000    2.886172    2.811044    2.985754   -0.022630    0.036005    0.023908
    9.700000    2.987038    2.730444    2.865412   -0.062811   -0.001728   -0.002860
    9.800000    2.960483    2.661809    2.928546   -0.059762   -0.069072    0.043281
    9.900000    2.914582    2.592117    2.879125   -0.010221   -0.118807   -0.003953
   10.000000    2.990705    2.569617    2.859051   -0.026037   -0.065506   -0.008796
   10.100000    3.057313    2.485786    2.614292   -0.059029   -0.108007   -0.087936
   10.200000    2.515223    2.464912    2.605736   -0.001269   -0.065670   -0.034938
   10.300000    2.459500    2.348219    2.646024   -0.033837   -0.052884   -0.084068
   10.400000    2.588997    2.264653    2.565852   -0.059469   -0.036432   -0.025742
   10.500000    2.636775    2.204758    2.592544   -0.019909   -0.127547   -0.032516
   10.600000    2.495434    2.146029    2.413429   -0.008489   -0.122982    0.019102
   10.700000    2.550540    2.032021    2.296193   -0.018285   -0.149952    0.024011
   10.800000    2.541494    1.918132    2.173194    0.008580   -0.121072   -0.013813
   10.900000    2.331227    1.844661    2.124053    0.010053   -0.163651   -0.067362
   11.000000    2.395268    1.737750    2.018637   -0.063692   -0.102752   -0.015799
   11.100000    2.222358    1.725728    1.960475   -0.031279   -0.115789   -0.093534
   11.200000    2.173167    1.650510    1.870318   -0.051880   -0.123710   -0.000345
   11.300000    2.038069    1.718095    1.798764    0.024718   -0.110480   -0.019854
   11.400000    1.949659    1.683209    1.721047   -0.019508   -0.081632   -0.047056
   11.500000    1.959410    1.646072    1.729562   -0.019879   -0.047431    0.009503
   11.600000    1.769571    1.614239    1.665141   -0.013323   -0.082850    0.020612
   11.700000    1.826480    1.669528    1.615345    0.008568   -0.078260    0.024040
   11.800000    1.831606    1.679963    1.619491    0.017242   -0.034807    0.022172
   11.900000    1.694101    1.484197    1.443231   -0.001561   -0.014161   -0.019727
   12.000000    1.680177    1.484624    1.363274   -0.000102   -0.024012   -0.009458
   12.100000    1.510550    1.414996    1.338367   -0.003482   -0.009832    0.018792
   12.200000    1.457157    1.501476    1.383576   -0.006837   -0.019310   -0.001838
   12.500000    1.245597    1.276787    1.276455    0.023055   -0.046042   -0.000363
   13.000000    1.160390    1.106649    1.133773   -0.011309   -0.034660    0.015549
   13.500000    1.001016    0.981008    0.955011   -0.037412   -0.003224   -0.017381
   14.000000    0.974655    0.857379    0.897371    0.021765   -0.022287   -0.023498
   14.500000    0.861271    0.959907    1.017444   -0.025153   -0.050666   -0.024342
   15.000000    0.782343    0.764962    0.758107   -0.002517   -0.004479   -0.001418
   15.500000    0.671961    0.676858    0.683649   -0.011743    0.024361   -0.009881
   16.000000    0.599631    0.590394    0.603803    0.003706   -0.009709    0.004505
   16.500000    0.589079    0.541480    0.555086    0.006056   -0.003826    0.000773
   17.000000    0.519298    0.490095    0.503324   -0.007707   -0.007971    0.006344
   17.500000    0.494712    0.454851    0.513566    0.003437   -0.012800    0.006124
   18.000000    0.424132    0.389716    0.413868    0.001636   -0.017695   -0.009896
   18.500000    0.407421    0.364036    0.394450    0.001654   -0.012143   -0.011401
   19.000000    0.391800    0.348734    0.383454    0.001653   -0.021981    0.002609
   19.500000    0.446627    0.370510    0.408876    0.001627   -0.021549   -0.004924
   20.000000    0.375134    0.344972    0.402032   -0.003845   -0.029672    0.002920
   20.500000    0.359960    0.307067    0.330433   -0.003709   -0.000316    0.001285
   21.000000    0.305203    0.257968    0.292461   -0.002592   -0.016614    0.001481
   21.500000    0.297208    0.257503    0.285023   -0.002903   -0.015163    0.002403
   22.000000    0.279520    0.260577    0.289105   -0.000711   -0.013966   -0.001120
   22.500000    0.258570    0.239768    0.254055   -0.006537   -0.007771    0.001634
   23.000000    0.243428    0.231206    0.252711    0.000249   -0.015301    0.001757
   23.500000    0.235908    0.218416    0.230606   -0.001193   -0.013754   -0.002539
   24.000000    0.213061    0.210427    0.219956    0.000074   -0.007001   -0.000029
```

Every transition under 30 eV was moved up by the 0.605 eV that brings the gap to HSE06's, with its dipole kept, and ε₁ was found again. That takes the mean static permittivity from 4.87 to 4.51, with principal values from 4.32 to 4.81.

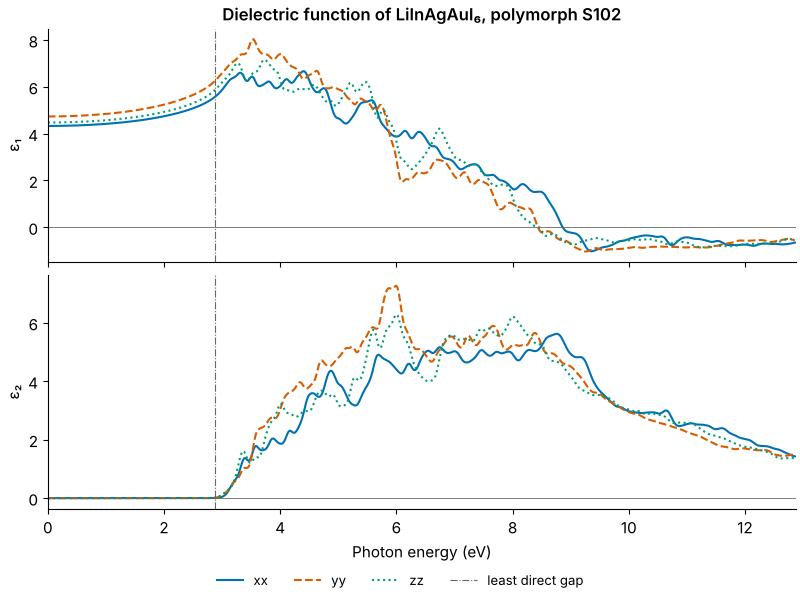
The real (top) and imaginary (bottom) diagonal parts of the dielectric tensor from independent transitions in r²SCAN+rVV10, moved up by 0.60 eV to HSE06's gap, smoothed by 0.05 eV.

The table gives the tensor that results, in the axes above, each value as a mean over 0.02 eV. The complex index is n + ik = √ε, the absorption coefficient is α = 4πk/λ, and the reflectance face on is |(√ε − 1)/(√ε + 1)|². In the table n, k and α are those of the mean of the tensor's diagonal, and R is the mean over its three principal polarisations.

| Energy (eV) | ε₁ xx | ε₁ yy | ε₁ zz | ε₁ xy | ε₁ xz | ε₁ yz | ε₂ xx | ε₂ yy | ε₂ zz | ε₂ xy | ε₂ xz | ε₂ yz | n | k | α (1/µm) | R (%) |
| --- | --- | --- | --- | --- | --- | --- | --- | --- | --- | --- | --- | --- | --- | --- | --- | --- |
| 0.0 | 4.33 | 4.73 | 4.47 | 0.03 | 0.02 | 0.16 | 0.00 | 0.00 | 0.00 | 0.00 | 0.00 | 0.00 | 2.124 | 0.000 | 0.00 | 12.9 |
| 0.5 | 4.35 | 4.76 | 4.50 | 0.04 | 0.02 | 0.16 | 0.00 | 0.00 | 0.00 | 0.00 | 0.00 | 0.00 | 2.130 | 0.000 | 0.00 | 13.0 |
| 1.0 | 4.42 | 4.84 | 4.57 | 0.04 | 0.02 | 0.17 | 0.00 | 0.00 | 0.00 | 0.00 | 0.00 | 0.00 | 2.147 | 0.000 | 0.00 | 13.3 |
| 1.5 | 4.54 | 4.99 | 4.71 | 0.04 | 0.03 | 0.18 | 0.00 | 0.00 | 0.00 | 0.00 | 0.00 | 0.00 | 2.178 | 0.000 | 0.00 | 13.7 |
| 1.9 | 4.69 | 5.18 | 4.87 | 0.05 | 0.03 | 0.20 | 0.00 | 0.00 | 0.00 | 0.00 | 0.00 | 0.00 | 2.217 | 0.000 | 0.00 | 14.3 |
| 2.0 | 4.74 | 5.24 | 4.93 | 0.05 | 0.03 | 0.20 | 0.00 | 0.00 | 0.00 | 0.00 | 0.00 | 0.00 | 2.229 | 0.000 | 0.00 | 14.5 |
| 2.1 | 4.79 | 5.30 | 4.98 | 0.05 | 0.03 | 0.21 | 0.00 | 0.00 | 0.00 | 0.00 | 0.00 | 0.00 | 2.242 | 0.000 | 0.00 | 14.7 |
| 2.2 | 4.85 | 5.38 | 5.05 | 0.05 | 0.04 | 0.21 | 0.00 | 0.00 | 0.00 | 0.00 | 0.00 | 0.00 | 2.257 | 0.000 | 0.00 | 14.9 |
| 2.3 | 4.92 | 5.46 | 5.12 | 0.05 | 0.04 | 0.22 | 0.00 | 0.00 | 0.00 | 0.00 | 0.00 | 0.00 | 2.273 | 0.000 | 0.00 | 15.1 |
| 2.4 | 4.99 | 5.55 | 5.20 | 0.06 | 0.04 | 0.22 | 0.00 | 0.00 | 0.00 | 0.00 | 0.00 | 0.00 | 2.291 | 0.000 | 0.00 | 15.4 |
| 2.5 | 5.08 | 5.65 | 5.30 | 0.06 | 0.04 | 0.23 | 0.00 | 0.00 | 0.00 | 0.00 | 0.00 | 0.00 | 2.312 | 0.000 | 0.00 | 15.7 |
| 2.6 | 5.18 | 5.77 | 5.41 | 0.06 | 0.04 | 0.24 | 0.00 | 0.00 | 0.00 | 0.00 | 0.00 | 0.00 | 2.335 | 0.000 | 0.00 | 16.0 |
| 2.7 | 5.29 | 5.91 | 5.53 | 0.07 | 0.05 | 0.25 | 0.00 | 0.00 | 0.00 | 0.00 | 0.00 | 0.00 | 2.362 | 0.000 | 0.00 | 16.4 |
| 2.8 | 5.43 | 6.08 | 5.69 | 0.08 | 0.05 | 0.25 | 0.00 | 0.00 | 0.00 | 0.00 | 0.00 | 0.00 | 2.394 | 0.000 | 0.00 | 16.9 |
| 2.9 | 5.61 | 6.30 | 5.91 | 0.09 | 0.05 | 0.25 | 0.00 | 0.01 | 0.01 | 0.00 | 0.00 | 0.00 | 2.437 | 0.001 | 0.03 | 17.5 |
| 3.0 | 5.85 | 6.57 | 6.18 | 0.11 | 0.05 | 0.27 | 0.03 | 0.09 | 0.10 | 0.01 | -0.03 | -0.06 | 2.491 | 0.015 | 0.46 | 18.2 |
| 3.1 | 6.21 | 6.86 | 6.42 | 0.14 | 0.09 | 0.39 | 0.19 | 0.26 | 0.32 | 0.04 | -0.05 | -0.06 | 2.549 | 0.050 | 1.57 | 19.0 |
| 3.2 | 6.36 | 7.13 | 6.87 | 0.05 | 0.26 | 0.39 | 0.72 | 0.70 | 0.49 | 0.27 | -0.07 | 0.10 | 2.607 | 0.122 | 3.95 | 19.9 |
| 3.3 | 6.65 | 7.47 | 7.19 | 0.01 | 0.15 | 0.34 | 0.73 | 0.58 | 1.25 | -0.09 | 0.21 | 0.03 | 2.670 | 0.160 | 5.34 | 20.8 |
| 3.4 | 6.00 | 7.26 | 6.02 | 0.15 | -0.04 | 0.54 | 1.64 | 1.19 | 1.64 | -0.17 | 0.10 | -0.10 | 2.552 | 0.292 | 10.06 | 19.6 |
| 3.5 | 6.59 | 8.12 | 6.51 | 0.17 | -0.12 | 0.44 | 1.13 | 1.04 | 1.02 | 0.02 | 0.08 | 0.08 | 2.667 | 0.199 | 7.07 | 20.8 |
| 3.6 | 5.79 | 7.46 | 6.41 | 0.24 | 0.18 | 0.31 | 1.65 | 2.26 | 1.40 | 0.15 | -0.06 | 0.13 | 2.583 | 0.343 | 12.51 | 20.2 |
| 3.7 | 6.21 | 7.33 | 7.54 | -0.04 | 0.07 | 0.62 | 1.60 | 2.26 | 1.52 | 0.24 | -0.09 | 0.06 | 2.672 | 0.335 | 12.58 | 21.3 |
| 3.8 | 6.48 | 7.56 | 7.07 | 0.54 | 0.30 | 0.48 | 1.68 | 2.67 | 2.31 | -0.12 | 0.13 | -0.15 | 2.685 | 0.413 | 15.91 | 21.8 |
| 3.9 | 5.88 | 7.16 | 6.55 | 0.33 | 0.22 | 0.88 | 1.99 | 2.62 | 2.53 | 0.48 | 0.22 | -0.03 | 2.596 | 0.458 | 18.12 | 20.9 |
| 4.0 | 6.02 | 7.39 | 6.22 | -0.11 | 0.19 | 1.00 | 2.19 | 3.32 | 4.16 | 0.51 | 0.77 | 0.74 | 2.631 | 0.613 | 24.85 | 22.3 |
| 4.1 | 6.55 | 6.97 | 5.81 | -0.14 | -0.19 | 0.86 | 1.81 | 3.06 | 2.66 | 0.19 | 0.33 | 0.94 | 2.584 | 0.486 | 20.19 | 20.9 |
| 4.2 | 5.86 | 6.81 | 5.71 | -0.20 | -0.27 | 0.23 | 2.09 | 3.33 | 2.77 | 0.49 | 0.35 | 0.94 | 2.533 | 0.540 | 22.97 | 20.7 |
| 4.3 | 6.58 | 6.98 | 6.04 | -0.47 | -0.32 | 0.37 | 2.34 | 3.75 | 2.59 | 0.08 | -0.03 | 0.64 | 2.616 | 0.553 | 24.12 | 21.8 |
| 4.4 | 6.85 | 6.09 | 6.00 | -0.07 | -0.12 | 0.07 | 2.75 | 3.77 | 2.93 | 0.08 | 0.13 | 0.64 | 2.585 | 0.609 | 27.16 | 21.9 |
| 4.5 | 6.07 | 6.51 | 5.88 | -0.12 | -0.13 | 0.26 | 3.62 | 3.74 | 2.84 | 0.31 | 0.05 | 0.83 | 2.568 | 0.662 | 30.19 | 22.0 |
| 4.6 | 5.74 | 6.59 | 6.40 | -0.24 | -0.13 | -0.39 | 3.81 | 3.95 | 3.46 | 0.12 | -0.17 | 0.70 | 2.600 | 0.720 | 33.55 | 23.0 |
| 4.7 | 5.75 | 5.88 | 5.54 | -0.73 | -0.17 | 0.06 | 3.42 | 5.09 | 3.58 | 0.15 | 0.08 | 0.38 | 2.522 | 0.799 | 38.07 | 22.7 |
| 4.8 | 6.09 | 6.05 | 5.11 | -0.05 | -0.16 | 0.47 | 4.20 | 4.54 | 3.33 | -0.52 | 0.05 | 0.26 | 2.527 | 0.796 | 38.73 | 22.6 |
| 4.9 | 5.14 | 6.18 | 5.41 | 0.19 | -0.10 | 0.67 | 4.60 | 4.59 | 3.86 | 0.01 | 0.19 | 0.94 | 2.515 | 0.865 | 42.94 | 23.1 |
| 5.0 | 4.82 | 5.88 | 5.18 | 0.08 | -0.13 | 0.23 | 3.58 | 4.72 | 2.93 | 0.01 | -0.14 | 0.67 | 2.426 | 0.772 | 39.12 | 21.2 |
| 5.1 | 4.45 | 6.17 | 5.76 | -0.15 | -0.19 | 0.39 | 3.64 | 5.07 | 3.16 | -0.01 | -0.16 | 0.75 | 2.469 | 0.801 | 41.42 | 22.0 |
| 5.2 | 4.51 | 5.59 | 6.42 | -0.21 | 0.04 | 0.06 | 3.13 | 4.85 | 3.33 | -0.02 | -0.06 | 1.00 | 2.468 | 0.764 | 40.26 | 21.8 |
| 5.3 | 4.73 | 4.68 | 5.33 | -0.04 | 0.05 | -0.53 | 3.06 | 4.64 | 4.12 | -0.02 | -0.11 | 0.94 | 2.367 | 0.832 | 44.69 | 21.5 |
| 5.4 | 5.21 | 5.31 | 6.00 | 0.22 | 0.18 | -0.36 | 3.68 | 5.59 | 4.10 | -0.02 | 0.21 | 0.68 | 2.509 | 0.888 | 48.62 | 23.5 |
| 5.5 | 5.35 | 5.56 | 6.38 | -0.32 | -0.27 | -0.33 | 3.57 | 5.19 | 4.69 | -0.10 | 0.01 | 0.40 | 2.556 | 0.877 | 48.90 | 23.8 |
| 5.6 | 5.67 | 5.16 | 5.74 | 0.06 | 0.00 | -0.35 | 4.19 | 5.93 | 6.33 | -0.17 | -0.11 | 0.32 | 2.579 | 1.063 | 60.33 | 26.1 |
| 5.7 | 4.50 | 5.39 | 4.76 | -0.04 | -0.19 | -0.58 | 4.87 | 5.28 | 4.61 | 0.01 | 0.24 | 0.55 | 2.431 | 1.012 | 58.49 | 24.1 |
| 5.8 | 4.28 | 4.83 | 5.30 | -0.01 | -0.24 | -0.48 | 4.77 | 6.91 | 5.63 | -0.19 | -0.19 | 0.60 | 2.481 | 1.163 | 68.35 | 26.3 |
| 5.9 | 4.05 | 3.56 | 4.44 | -0.06 | -0.16 | -0.67 | 4.73 | 7.18 | 5.62 | -0.36 | -0.27 | 0.62 | 2.357 | 1.240 | 74.14 | 26.4 |
| 6.0 | 3.86 | 3.47 | 3.99 | 0.17 | -0.12 | -0.72 | 4.34 | 7.34 | 6.27 | -0.27 | -0.28 | -0.21 | 2.329 | 1.285 | 78.12 | 26.7 |
| 6.1 | 3.98 | 1.70 | 2.87 | 0.45 | 0.21 | -0.26 | 4.07 | 5.71 | 5.15 | -0.42 | -0.16 | 0.23 | 2.072 | 1.201 | 74.26 | 24.5 |
| 6.2 | 4.10 | 1.94 | 2.53 | 0.47 | 0.11 | 0.03 | 4.75 | 5.60 | 5.22 | 0.10 | 0.06 | -0.12 | 2.095 | 1.238 | 77.83 | 25.1 |
| 6.3 | 3.83 | 2.18 | 2.52 | 0.26 | -0.02 | 0.24 | 4.18 | 4.99 | 4.41 | 0.17 | -0.03 | 0.39 | 2.023 | 1.118 | 71.41 | 22.4 |
| 6.4 | 4.18 | 2.41 | 2.74 | 0.17 | 0.10 | -0.14 | 4.69 | 5.18 | 4.06 | 0.28 | 0.04 | 0.68 | 2.085 | 1.113 | 72.22 | 22.6 |
| 6.5 | 3.83 | 2.25 | 3.01 | -0.02 | -0.03 | -0.35 | 4.90 | 4.87 | 3.97 | 0.33 | 0.00 | 0.65 | 2.064 | 1.109 | 73.08 | 22.4 |
| 6.6 | 3.30 | 2.45 | 3.57 | -0.19 | 0.09 | -0.53 | 4.93 | 4.46 | 4.01 | 0.25 | 0.07 | 0.52 | 2.068 | 1.080 | 72.23 | 22.1 |
| 6.7 | 3.48 | 2.87 | 4.29 | -0.19 | 0.06 | -0.83 | 5.27 | 5.21 | 4.23 | -0.09 | 0.05 | 0.59 | 2.191 | 1.119 | 75.99 | 23.9 |
| 6.8 | 2.83 | 2.78 | 3.91 | -0.02 | -0.03 | -0.88 | 5.12 | 5.28 | 5.43 | -0.10 | 0.03 | 0.19 | 2.160 | 1.222 | 84.21 | 25.1 |
| 6.9 | 2.89 | 2.55 | 3.31 | -0.11 | 0.05 | -0.76 | 5.03 | 5.61 | 5.56 | -0.09 | -0.01 | -0.02 | 2.128 | 1.268 | 88.71 | 25.5 |
| 7.0 | 2.77 | 2.00 | 2.76 | 0.10 | -0.10 | -0.48 | 5.19 | 5.68 | 5.74 | -0.20 | 0.23 | -0.46 | 2.073 | 1.336 | 94.80 | 26.2 |
| 7.1 | 2.32 | 2.06 | 2.89 | -0.08 | -0.21 | -0.25 | 4.87 | 5.12 | 5.48 | 0.07 | -0.13 | -0.46 | 2.015 | 1.279 | 92.06 | 24.9 |
| 7.2 | 2.59 | 2.54 | 2.75 | 0.14 | -0.13 | -0.07 | 4.66 | 5.72 | 5.49 | -0.14 | -0.12 | -0.06 | 2.066 | 1.281 | 93.50 | 25.1 |
| 7.3 | 2.70 | 1.71 | 2.53 | 0.25 | 0.02 | -0.35 | 4.78 | 5.40 | 5.23 | 0.13 | -0.18 | 0.03 | 1.993 | 1.288 | 95.31 | 25.1 |
| 7.4 | 2.78 | 2.15 | 2.85 | 0.04 | 0.05 | -0.20 | 4.81 | 4.99 | 5.57 | 0.05 | -0.05 | -0.16 | 2.042 | 1.255 | 94.10 | 24.6 |
| 7.5 | 2.15 | 1.85 | 2.12 | 0.11 | 0.04 | -0.36 | 5.07 | 5.56 | 5.60 | -0.04 | -0.14 | -0.15 | 1.978 | 1.368 | 103.96 | 26.4 |
| 7.6 | 2.12 | 1.80 | 1.83 | 0.12 | -0.06 | -0.14 | 4.83 | 5.95 | 6.09 | 0.08 | 0.00 | -0.21 | 1.983 | 1.418 | 109.26 | 27.2 |
| 7.7 | 2.28 | 1.26 | 1.92 | 0.10 | 0.15 | -0.44 | 5.05 | 5.99 | 5.58 | 0.15 | -0.22 | -0.10 | 1.956 | 1.417 | 110.55 | 27.3 |
| 7.8 | 2.07 | 0.73 | 1.96 | 0.17 | 0.13 | -0.37 | 4.74 | 5.24 | 5.24 | 0.25 | 0.14 | -0.14 | 1.858 | 1.365 | 107.94 | 26.2 |
| 7.9 | 1.86 | 1.01 | 1.70 | -0.09 | 0.01 | -0.21 | 4.90 | 4.97 | 5.64 | 0.30 | -0.05 | -0.40 | 1.860 | 1.391 | 111.36 | 26.5 |
| 8.0 | 1.57 | 0.96 | 1.19 | -0.09 | 0.02 | -0.07 | 4.97 | 5.19 | 6.29 | 0.16 | -0.17 | -0.35 | 1.852 | 1.481 | 120.06 | 28.2 |
| 8.1 | 1.69 | 0.78 | 0.75 | -0.11 | 0.22 | 0.10 | 4.61 | 5.05 | 5.87 | 0.19 | 0.05 | -0.49 | 1.783 | 1.452 | 119.18 | 27.6 |
| 8.2 | 1.84 | 0.68 | 0.29 | -0.12 | 0.13 | 0.38 | 4.92 | 5.31 | 5.62 | 0.08 | 0.07 | -0.23 | 1.775 | 1.488 | 123.68 | 28.6 |
| 8.3 | 1.50 | 1.00 | 0.25 | -0.17 | -0.14 | 0.19 | 5.19 | 5.40 | 5.59 | 0.15 | 0.15 | 0.15 | 1.787 | 1.509 | 126.91 | 29.0 |
| 8.4 | 1.46 | 0.20 | 0.00 | -0.25 | -0.16 | -0.09 | 5.00 | 5.71 | 5.13 | 0.04 | -0.14 | 0.13 | 1.712 | 1.542 | 131.26 | 29.9 |
| 8.5 | 1.49 | -0.35 | -0.10 | -0.10 | 0.17 | -0.01 | 5.05 | 5.05 | 5.21 | -0.11 | -0.22 | -0.21 | 1.653 | 1.544 | 133.04 | 30.3 |
| 8.6 | 1.20 | -0.03 | -0.36 | -0.02 | 0.26 | 0.22 | 5.51 | 4.86 | 4.67 | 0.02 | 0.09 | 0.00 | 1.626 | 1.541 | 134.36 | 30.4 |
| 8.7 | 0.86 | -0.30 | -0.24 | -0.07 | 0.12 | 0.14 | 5.65 | 5.03 | 4.75 | 0.01 | 0.21 | 0.13 | 1.620 | 1.586 | 139.87 | 31.3 |
| 8.8 | 0.33 | -0.59 | -0.42 | -0.07 | -0.11 | 0.09 | 5.72 | 4.79 | 4.63 | -0.03 | 0.07 | 0.05 | 1.553 | 1.624 | 144.86 | 32.4 |
| 8.9 | -0.11 | -0.47 | -0.62 | -0.07 | 0.05 | 0.04 | 5.29 | 4.58 | 4.43 | -0.03 | 0.06 | 0.22 | 1.481 | 1.610 | 145.25 | 32.4 |
| 9.0 | -0.18 | -0.68 | -0.69 | 0.00 | -0.02 | -0.01 | 5.05 | 4.54 | 4.25 | -0.01 | 0.17 | 0.16 | 1.436 | 1.606 | 146.48 | 32.6 |
| 9.1 | -0.24 | -0.90 | -0.78 | -0.12 | -0.07 | -0.10 | 4.81 | 4.28 | 3.87 | 0.02 | 0.06 | 0.19 | 1.366 | 1.582 | 145.93 | 32.7 |
| 9.2 | -0.54 | -1.03 | -0.58 | -0.12 | -0.01 | -0.27 | 4.83 | 4.09 | 3.68 | -0.03 | 0.03 | 0.12 | 1.332 | 1.578 | 147.14 | 32.9 |
| 9.3 | -1.01 | -1.00 | -0.54 | -0.03 | 0.01 | -0.18 | 4.46 | 3.73 | 3.60 | -0.09 | 0.08 | -0.05 | 1.259 | 1.560 | 147.03 | 33.2 |
| 9.4 | -0.98 | -0.85 | -0.39 | 0.03 | -0.07 | -0.08 | 3.91 | 3.55 | 3.44 | 0.01 | 0.05 | 0.05 | 1.218 | 1.492 | 142.11 | 31.8 |
| 9.5 | -0.87 | -0.94 | -0.46 | -0.03 | -0.07 | -0.08 | 3.61 | 3.58 | 3.49 | 0.06 | 0.02 | 0.01 | 1.201 | 1.483 | 142.78 | 31.8 |
| 9.6 | -0.83 | -0.96 | -0.54 | -0.09 | -0.11 | -0.02 | 3.49 | 3.38 | 3.47 | 0.06 | -0.01 | 0.06 | 1.174 | 1.468 | 142.80 | 31.8 |
| 9.7 | -0.72 | -0.91 | -0.60 | -0.14 | -0.03 | -0.07 | 3.31 | 3.30 | 3.42 | 0.02 | -0.03 | 0.12 | 1.158 | 1.443 | 141.89 | 31.3 |
| 9.8 | -0.57 | -0.90 | -0.63 | -0.06 | 0.02 | -0.12 | 3.09 | 3.18 | 3.18 | -0.12 | -0.01 | 0.13 | 1.124 | 1.401 | 139.15 | 30.5 |
| 9.9 | -0.61 | -0.92 | -0.55 | 0.01 | -0.01 | -0.15 | 3.08 | 3.03 | 3.05 | -0.05 | 0.01 | 0.09 | 1.103 | 1.383 | 138.77 | 30.4 |
| 10.0 | -0.50 | -0.89 | -0.57 | -0.03 | -0.02 | -0.16 | 2.95 | 2.95 | 3.04 | 0.00 | 0.02 | 0.14 | 1.095 | 1.361 | 137.90 | 29.8 |
| 10.1 | -0.45 | -0.84 | -0.50 | -0.07 | 0.00 | -0.23 | 2.92 | 2.84 | 2.89 | -0.02 | 0.01 | 0.06 | 1.084 | 1.331 | 136.24 | 29.1 |
| 10.2 | -0.36 | -0.88 | -0.58 | -0.09 | -0.01 | -0.23 | 2.90 | 2.83 | 3.00 | -0.02 | 0.02 | 0.04 | 1.087 | 1.338 | 138.33 | 29.4 |
| 10.3 | -0.34 | -0.86 | -0.48 | -0.03 | -0.03 | -0.25 | 2.98 | 2.73 | 2.85 | -0.07 | 0.00 | 0.00 | 1.084 | 1.316 | 137.41 | 28.8 |
| 10.4 | -0.36 | -0.82 | -0.55 | -0.01 | -0.03 | -0.23 | 2.94 | 2.66 | 2.93 | -0.06 | 0.04 | -0.06 | 1.078 | 1.318 | 138.97 | 29.0 |
| 10.5 | -0.45 | -0.84 | -0.57 | -0.01 | -0.06 | -0.19 | 2.90 | 2.58 | 2.85 | -0.01 | 0.01 | -0.11 | 1.054 | 1.317 | 140.15 | 29.4 |
| 10.6 | -0.33 | -0.83 | -0.67 | -0.05 | -0.09 | -0.14 | 2.98 | 2.57 | 2.86 | -0.02 | 0.00 | -0.07 | 1.063 | 1.319 | 141.69 | 29.4 |
| 10.7 | -0.83 | -0.83 | -0.77 | 0.00 | -0.05 | -0.12 | 3.06 | 2.49 | 2.63 | -0.06 | -0.09 | -0.10 | 1.009 | 1.351 | 146.55 | 31.3 |
| 10.8 | -0.70 | -0.83 | -0.61 | 0.00 | -0.06 | -0.12 | 2.50 | 2.44 | 2.58 | 0.00 | -0.03 | -0.07 | 0.973 | 1.288 | 141.03 | 30.0 |
| 10.9 | -0.48 | -0.84 | -0.62 | -0.03 | 0.01 | -0.11 | 2.46 | 2.34 | 2.64 | -0.03 | -0.09 | -0.05 | 0.979 | 1.267 | 139.98 | 29.2 |
| 11.0 | -0.43 | -0.86 | -0.64 | -0.03 | 0.02 | -0.14 | 2.57 | 2.26 | 2.56 | -0.05 | -0.02 | -0.04 | 0.975 | 1.262 | 140.70 | 29.2 |
| 11.1 | -0.49 | -0.85 | -0.76 | 0.02 | 0.04 | -0.17 | 2.63 | 2.21 | 2.60 | -0.02 | -0.04 | -0.12 | 0.968 | 1.279 | 143.88 | 30.0 |
| 11.2 | -0.44 | -0.83 | -0.82 | -0.02 | 0.03 | -0.14 | 2.49 | 2.15 | 2.41 | -0.01 | 0.02 | -0.12 | 0.936 | 1.256 | 142.54 | 30.0 |
| 11.3 | -0.56 | -0.88 | -0.87 | 0.02 | -0.05 | -0.13 | 2.53 | 2.04 | 2.29 | -0.02 | 0.04 | -0.14 | 0.906 | 1.261 | 144.46 | 31.0 |
| 11.4 | -0.67 | -0.88 | -0.83 | 0.01 | -0.04 | -0.09 | 2.54 | 1.93 | 2.18 | 0.00 | -0.02 | -0.12 | 0.884 | 1.255 | 145.04 | 31.4 |
| 11.5 | -0.59 | -0.82 | -0.81 | -0.02 | -0.04 | -0.06 | 2.34 | 1.85 | 2.14 | 0.01 | -0.07 | -0.16 | 0.864 | 1.221 | 142.29 | 30.8 |
| 11.6 | -0.60 | -0.71 | -0.78 | -0.02 | -0.02 | -0.04 | 2.38 | 1.74 | 2.03 | -0.06 | -0.02 | -0.11 | 0.857 | 1.197 | 140.68 | 30.1 |
| 11.7 | -0.80 | -0.70 | -0.84 | -0.02 | -0.02 | -0.05 | 2.25 | 1.73 | 1.97 | -0.03 | -0.09 | -0.12 | 0.823 | 1.206 | 143.05 | 31.3 |
| 11.8 | -0.72 | -0.65 | -0.78 | 0.03 | 0.07 | -0.04 | 2.18 | 1.66 | 1.88 | -0.06 | -0.01 | -0.13 | 0.813 | 1.173 | 140.33 | 30.4 |
| 11.9 | -0.76 | -0.55 | -0.79 | 0.05 | -0.02 | 0.02 | 2.04 | 1.71 | 1.81 | 0.01 | -0.01 | -0.12 | 0.801 | 1.159 | 139.78 | 30.1 |
| 12.0 | -0.77 | -0.60 | -0.73 | 0.02 | 0.05 | 0.00 | 1.99 | 1.70 | 1.74 | -0.02 | -0.05 | -0.08 | 0.788 | 1.149 | 139.79 | 30.2 |
| 12.1 | -0.79 | -0.57 | -0.71 | 0.02 | 0.07 | 0.02 | 1.97 | 1.65 | 1.73 | -0.02 | 0.00 | -0.05 | 0.783 | 1.140 | 139.86 | 30.1 |
| 12.2 | -0.79 | -0.57 | -0.69 | 0.00 | 0.04 | -0.01 | 1.79 | 1.63 | 1.67 | -0.01 | 0.02 | -0.08 | 0.756 | 1.122 | 138.72 | 30.3 |
| 12.3 | -0.68 | -0.54 | -0.72 | 0.03 | 0.01 | 0.02 | 1.81 | 1.66 | 1.62 | 0.01 | 0.02 | -0.08 | 0.764 | 1.108 | 138.11 | 29.6 |
| 12.4 | -0.67 | -0.60 | -0.70 | 0.02 | -0.01 | 0.04 | 1.81 | 1.67 | 1.61 | 0.02 | 0.02 | -0.04 | 0.763 | 1.113 | 139.82 | 29.8 |
| 12.5 | -0.70 | -0.62 | -0.74 | -0.02 | 0.01 | 0.01 | 1.69 | 1.49 | 1.45 | 0.00 | -0.02 | -0.02 | 0.708 | 1.089 | 138.01 | 31.0 |
| 12.6 | -0.72 | -0.56 | -0.59 | 0.00 | 0.03 | 0.01 | 1.67 | 1.47 | 1.35 | 0.00 | -0.01 | -0.02 | 0.707 | 1.061 | 135.47 | 30.0 |
| 12.7 | -0.73 | -0.51 | -0.53 | -0.01 | 0.01 | -0.03 | 1.53 | 1.42 | 1.35 | 0.00 | 0.02 | -0.01 | 0.693 | 1.034 | 133.15 | 29.5 |
| 12.8 | -0.70 | -0.51 | -0.52 | -0.04 | -0.02 | -0.06 | 1.46 | 1.50 | 1.39 | 0.00 | 0.00 | -0.02 | 0.702 | 1.034 | 134.09 | 29.2 |
| 13.0 | -0.73 | -0.60 | -0.52 | 0.01 | -0.03 | -0.02 | 1.36 | 1.33 | 1.35 | -0.02 | 0.02 | -0.06 | 0.658 | 1.025 | 135.05 | 30.8 |
| 13.5 | -0.44 | -0.47 | -0.41 | 0.00 | 0.01 | 0.02 | 1.14 | 1.14 | 1.12 | -0.02 | 0.01 | -0.04 | 0.623 | 0.909 | 124.40 | 28.0 |
| 14.0 | -0.33 | -0.35 | -0.37 | -0.01 | -0.01 | 0.03 | 1.01 | 1.00 | 1.01 | -0.01 | 0.00 | -0.01 | 0.598 | 0.842 | 119.52 | 26.7 |
| 14.5 | -0.25 | -0.25 | -0.17 | 0.03 | -0.02 | -0.03 | 1.03 | 0.93 | 0.90 | 0.02 | 0.02 | -0.01 | 0.614 | 0.776 | 114.06 | 23.4 |
| 15.0 | -0.29 | -0.18 | -0.19 | 0.02 | 0.02 | 0.04 | 0.91 | 0.89 | 0.96 | 0.02 | 0.01 | 0.00 | 0.603 | 0.764 | 116.16 | 23.5 |
| 15.5 | -0.17 | -0.14 | -0.14 | 0.00 | 0.01 | 0.00 | 0.78 | 0.73 | 0.79 | 0.00 | 0.01 | 0.01 | 0.562 | 0.683 | 107.38 | 22.7 |
| 16.0 | -0.09 | -0.11 | -0.06 | 0.00 | 0.00 | -0.01 | 0.68 | 0.67 | 0.67 | -0.01 | 0.00 | 0.00 | 0.545 | 0.617 | 100.01 | 21.3 |
| 16.5 | -0.03 | -0.05 | -0.01 | 0.01 | 0.00 | -0.02 | 0.63 | 0.62 | 0.61 | 0.00 | 0.02 | 0.02 | 0.545 | 0.571 | 95.41 | 19.6 |
| 17.0 | 0.06 | 0.01 | 0.05 | 0.00 | -0.01 | -0.01 | 0.59 | 0.55 | 0.58 | 0.01 | 0.00 | -0.02 | 0.553 | 0.518 | 89.30 | 17.5 |
| 17.5 | 0.09 | 0.07 | 0.11 | 0.00 | 0.00 | -0.01 | 0.54 | 0.48 | 0.53 | -0.01 | 0.00 | -0.02 | 0.554 | 0.468 | 83.09 | 16.0 |
| 18.0 | 0.13 | 0.11 | 0.14 | 0.00 | 0.00 | -0.03 | 0.53 | 0.43 | 0.47 | 0.01 | -0.01 | -0.02 | 0.558 | 0.429 | 78.32 | 14.6 |
| 18.5 | 0.17 | 0.17 | 0.19 | 0.00 | 0.00 | -0.01 | 0.45 | 0.39 | 0.41 | 0.00 | -0.01 | -0.01 | 0.561 | 0.372 | 69.79 | 12.9 |
| 19.0 | 0.24 | 0.23 | 0.25 | 0.01 | 0.00 | -0.01 | 0.42 | 0.36 | 0.41 | -0.01 | -0.01 | -0.02 | 0.594 | 0.335 | 64.53 | 10.5 |
| 19.5 | 0.30 | 0.29 | 0.31 | 0.00 | 0.00 | -0.01 | 0.39 | 0.36 | 0.38 | 0.00 | 0.00 | -0.02 | 0.624 | 0.302 | 59.62 | 8.5 |
| 20.0 | 0.31 | 0.32 | 0.35 | 0.00 | 0.00 | -0.01 | 0.43 | 0.35 | 0.39 | 0.00 | -0.01 | -0.01 | 0.647 | 0.303 | 61.32 | 7.7 |
| 20.5 | 0.32 | 0.36 | 0.36 | -0.01 | 0.00 | 0.01 | 0.35 | 0.35 | 0.40 | 0.00 | 0.00 | -0.03 | 0.652 | 0.282 | 58.51 | 7.1 |
| 21.0 | 0.32 | 0.30 | 0.26 | 0.00 | 0.00 | 0.03 | 0.35 | 0.33 | 0.37 | -0.01 | 0.00 | -0.02 | 0.613 | 0.286 | 60.95 | 8.7 |
| 21.5 | 0.37 | 0.36 | 0.35 | 0.00 | 0.00 | 0.01 | 0.30 | 0.27 | 0.31 | 0.00 | 0.00 | -0.02 | 0.639 | 0.228 | 49.74 | 6.7 |
| 22.0 | 0.38 | 0.40 | 0.39 | 0.00 | 0.00 | 0.00 | 0.31 | 0.26 | 0.30 | 0.00 | 0.00 | -0.01 | 0.663 | 0.217 | 48.43 | 5.7 |
| 22.5 | 0.40 | 0.42 | 0.41 | 0.00 | 0.00 | 0.00 | 0.28 | 0.27 | 0.29 | 0.00 | 0.00 | -0.01 | 0.674 | 0.205 | 46.79 | 5.2 |
| 23.0 | 0.43 | 0.44 | 0.42 | 0.00 | 0.00 | 0.01 | 0.27 | 0.24 | 0.26 | 0.00 | 0.00 | -0.01 | 0.681 | 0.189 | 43.99 | 4.8 |
| 23.5 | 0.43 | 0.46 | 0.45 | 0.00 | 0.00 | 0.00 | 0.25 | 0.23 | 0.25 | 0.00 | 0.00 | -0.02 | 0.692 | 0.176 | 41.88 | 4.3 |
| 24.0 | 0.46 | 0.48 | 0.47 | 0.00 | 0.00 | 0.00 | 0.23 | 0.22 | 0.23 | 0.00 | 0.00 | -0.02 | 0.703 | 0.160 | 38.89 | 3.9 |
| 24.5 | 0.48 | 0.50 | 0.48 | 0.00 | 0.00 | 0.00 | 0.22 | 0.21 | 0.23 | 0.00 | 0.00 | -0.01 | 0.716 | 0.152 | 37.86 | 3.5 |
| 25.0 | 0.51 | 0.52 | 0.50 | 0.00 | 0.00 | 0.00 | 0.21 | 0.20 | 0.21 | 0.00 | 0.00 | -0.01 | 0.728 | 0.142 | 35.87 | 3.1 |

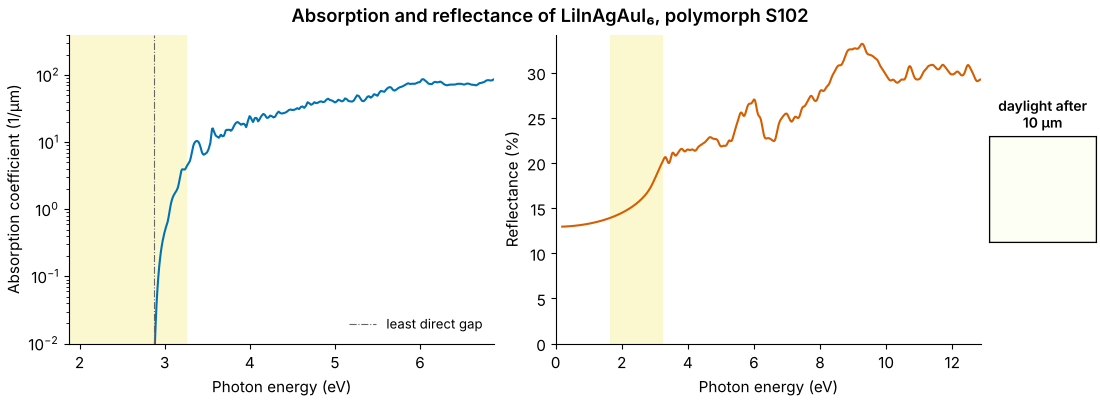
The absorption coefficient of the mean permittivity (left), and the reflectance face on as a mean over polarisations, smoothed by 0.05 eV (middle), moved up by 0.60 eV to HSE06's gap. Yellow marks the visible range. The square is the colour of daylight after 10 µm of the crystal, with no loss to reflection.

Daylight that has passed 10 µm of the crystal has the CIELAB coordinates L* 100, a* -3, b* 5, which is pale yellow-green. With no shift it has L* 87, a* 16, b* 143, which is yellow. Daylight and the eye are the CIE's standards, D65 and the observer of 1931.

These are the most prominent peaks of the mean ε₂ between bands below 13 eV, after smoothing by 0.1 eV. The shares are those of the transitions within 0.25 eV of each, by the shells on which they start and end.

| Energy (eV) | ε₂ | Largest shares |
| --- | --- | --- |
| 5.92 | 5.86 | I p → I p 19% and I p → In p 10% |
| 7.62 | 5.46 | I p → I d 15%, I p → I p 15% and I p → In p 13% |

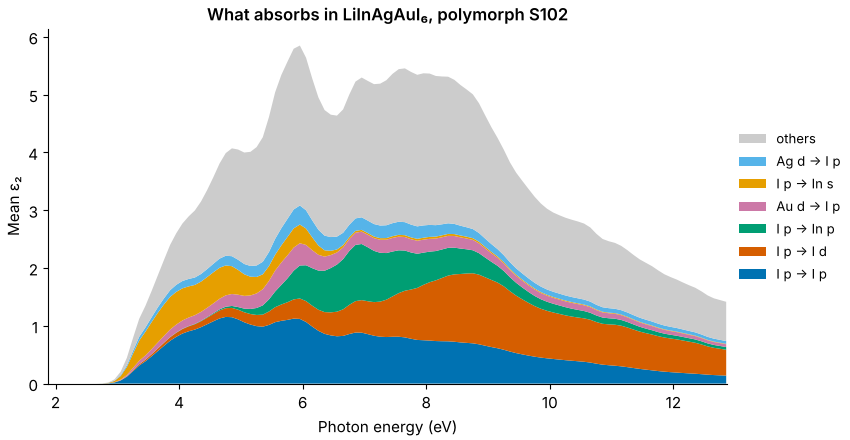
The mean ε₂, moved up by 0.60 eV to HSE06's gap, smoothed by 0.1 eV and split by the shells on which its transitions start and end. The shares are those at the coarser mesh's points, by the states' weights in the atoms' spheres.

#### Energy loss and films

A fast electron loses energy in proportion to −Im(1/ε), which peaks at a plasmon, where ε₁ passes through zero. A peak at which ε₁ stays far from zero comes from transitions between bands, and the main plasmon can lie above the range shown. Local fields, which are left out, move such peaks, and transitions above 30 eV count here only by their static part.

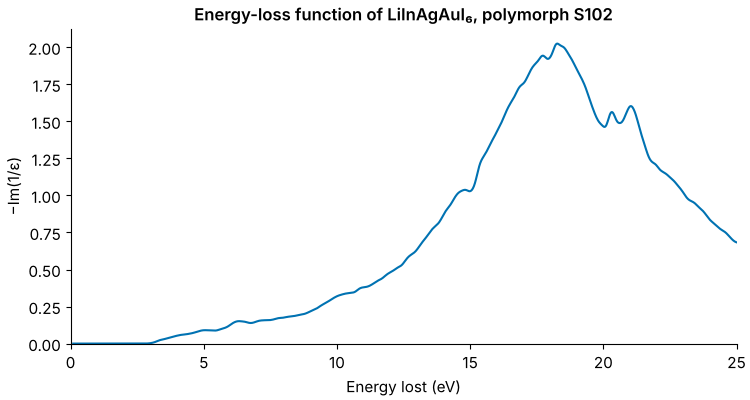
The loss function of the mean permittivity, as fast electrons would see it at small angles, moved up by 0.60 eV to HSE06's gap, smoothed by 0.1 eV.

| Peak (eV) | −Im(1/ε) | ε₁ there | ε₂ there |
| --- | --- | --- | --- |
| 18.28 | 2.02 | 0.16 | 0.43 |

A free-standing film of thickness d passes the share |(1 − r²) e^(iδ) / (1 − r² e^(2iδ))|² of the light, with r = (√ε − 1)/(√ε + 1) and δ = 2π √ε d/λ. The table gives it in %, for the mean permittivity.

| Wavelength (nm) | 50 nm | 200 nm | 1000 nm |
| --- | --- | --- | --- |
| 193 | 2.0 | 0.0 | 0.0 |
| 248 | 10.2 | 0.0 | 0.0 |
| 355 | 45.2 | 17.5 | 0.1 |
| 405 | 49.0 | 40.6 | 21.4 |
| 486 | 52.9 | 93.7 | 53.6 |
| 589 | 58.8 | 55.5 | 58.7 |
| 656 | 62.8 | 61.7 | 72.7 |
| 1064 | 79.8 | 81.6 | 98.1 |
| 1550 | 89.0 | 59.5 | 75.3 |
| 2500 | 95.4 | 65.3 | 69.3 |

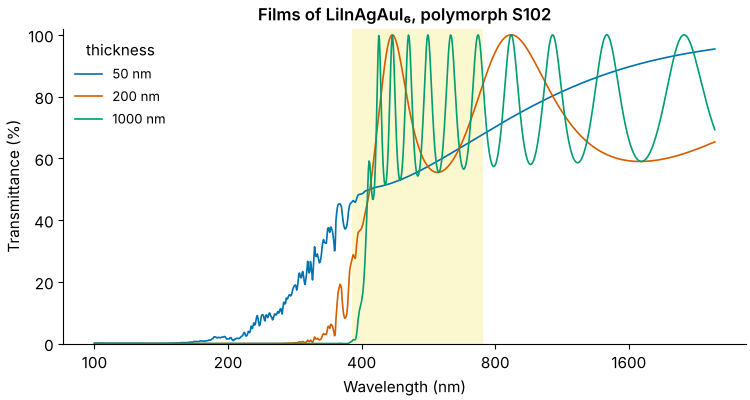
The transmittance of free-standing films of fine grains, with their interference fringes, moved up by 0.60 eV to HSE06's gap. Yellow marks the visible range.

#### Refractive index

Under the gap the principal indices are the roots of the tensor's eigenvalues, and the birefringence is the greatest less the least. The lattice's part, which lowers the index in the infrared, is left out.

| Wavelength (nm) | Least | Middle | Greatest | Mean | Birefringence |
| --- | --- | --- | --- | --- | --- |
| 486 | 2.262 | 2.288 | 2.416 | 2.322 | 0.153 |
| 589 | 2.189 | 2.211 | 2.327 | 2.242 | 0.138 |
| 656 | 2.164 | 2.184 | 2.297 | 2.215 | 0.133 |
| 1064 | 2.109 | 2.127 | 2.230 | 2.155 | 0.121 |
| 1550 | 2.093 | 2.111 | 2.210 | 2.138 | 0.118 |
| 2500 | 2.084 | 2.102 | 2.200 | 2.129 | 0.116 |
| 5000 | 2.081 | 2.098 | 2.196 | 2.125 | 0.115 |

The Abbe number is (n₅₈₉ − 1)/(n₄₈₆ − n₆₅₆) = 1.2421/0.10716 = 12. Infrared phonons and excitons, which are missing, would both lower it.

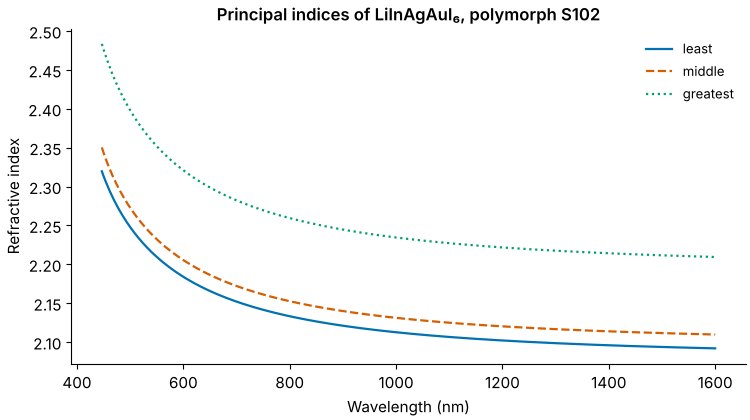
The three principal refractive indices where the crystal doesn't absorb by direct transitions, moved up by 0.60 eV to HSE06's gap. The lattice's part is left out.

Up to 2.16 eV the mean permittivity fits Sellmeier's form n² = 2.5147 + 1.9974 λ²/(λ² − 0.07146), with λ in µm, and misses by 2.5e-04 as a root mean square. From it come the group index, n − λ dn/dλ, and the dispersion of the group velocity, λ³/(2πc²) d²n/dλ². The lattice's part, which turns the dispersion negative in the infrared, is left out.

| Wavelength (nm) | Index | Group index | Dispersion (fs²/mm) |
| --- | --- | --- | --- |
| 589 | 2.243 | 2.534 | 1186 |
| 656 | 2.216 | 2.431 | 925 |
| 1064 | 2.156 | 2.222 | 407 |
| 1550 | 2.139 | 2.168 | 252 |
| 2500 | 2.130 | 2.141 | 148 |

#### Excitons

The gap is indirect, so this is the exciton between the two band edges, and not the one that light makes directly. The band structure's run gave the edges' curvatures along x, y and z, as inverse masses in units of the free electron's: 0.441, 0.735, 0.052 for holes and 1.764, 1.606, 1.785 for electrons. Their means are 0.409 and 1.718, so the reduced mass is μ = 1/(0.409 + 1.718) = 0.470. With the electronic permittivity ε = 4.51, the hydrogen model binds an exciton by 13.606 eV × μ/ε² = 314 meV, at a radius of 0.529 Å × ε/μ = 5.1 Å. That radius is under 8 Å, the least at which the model is trusted here, so the number only says that the exciton is tightly bound.

#### As a solar absorber

A film of thickness d with a mirror behind it absorbs the share 1 − exp(−2αd) of each energy in the standard spectrum AM1.5G (ASTM G173, 1000 W/m²), which gives its short-circuit current J. Its dark current is taken as the emission of a perfect absorber with its gap of 2.8020 eV, without spin–orbit coupling, at 300 K: J₀ = 2πq (kT)³ (x² + 2x + 2) exp(−x)/(h³c²) = 2.78e-41 mA/cm², with q the electron's charge and x the gap over kT. So a weak edge lowers the current, and isn't allowed to raise the open-circuit voltage, V = kT ln(J/J₀ + 1)/q. The efficiency is the greatest power on the diode's curve, J × V × the fill factor, over the sunlight's. All the sunlight above the gap would give 3.1 mA/cm² and 7.1%, which is Shockley and Queisser's limit. Defects, reflection and transport are left out.

| Thickness (nm) | J (mA/cm²) | Share of the light above the gap (%) | V (V) | Fill factor | Efficiency (%) |
| --- | --- | --- | --- | --- | --- |
| 50 | 0.74 | 24 | 2.406 | 0.941 | 1.7 |
| 100 | 1.06 | 34 | 2.416 | 0.941 | 2.4 |
| 200 | 1.36 | 44 | 2.422 | 0.941 | 3.1 |
| 500 | 1.71 | 56 | 2.428 | 0.942 | 3.9 |
| 1000 | 1.95 | 63 | 2.431 | 0.942 | 4.5 |
| 2000 | 2.14 | 69 | 2.434 | 0.942 | 4.9 |
| 5000 | 2.33 | 75 | 2.436 | 0.942 | 5.3 |

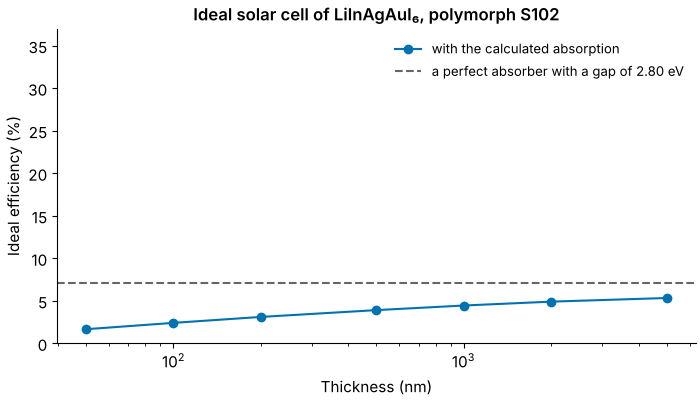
An ideal solar cell's efficiency against the film's thickness, with two passes of the light and a perfect absorber's dark current.

#### Error bars

Each value was found again from the coarser mesh's spectrum, and with the gap raised by its own error bar. Its error bar is the root of the sum of the two changes' squares. That covers the sampling of the Brillouin zone alone. The last column has each value with r²SCAN+rVV10's own gap, and so shows how much it hangs on the functional. Neither covers excitons, local fields or the lattice's motion.

|  | Finer mesh | Coarser mesh | Gap raised by its error bar | ± | With no shift |
| --- | --- | --- | --- | --- | --- |
| Mean electronic permittivity after the shift | 4.512 | 4.518 | 4.512 | 0.006 | 4.875 |
| Least principal permittivity | 4.324 | 4.335 | 4.324 | 0.011 | 4.658 |
| Greatest principal permittivity | 4.815 | 4.816 | 4.815 | 0.001 | 5.224 |
| Mean index at 589 nm | 2.2421 | 2.2440 | 2.2421 | 0.0019 | 2.4010 |
| Birefringence at 589 nm without local fields | 0.1380 | 0.1342 | 0.1380 | 0.0038 | 0.1644 |
| Abbe number | 11.6 | 11.5 | 11.6 | 0.0 | – |
| Energy at which absorption first reaches 1 per µm (eV) | 3.062 | 3.063 | 3.062 | 0.001 | 2.472 |
| Absorption 0.5 eV above the least direct gap (1/µm) | 10.42 | 8.21 | 10.42 | 2.21 | 8.47 |
| Absorption 1 eV above the least direct gap (1/µm) | 19.26 | 18.04 | 19.26 | 1.22 | 16.16 |
| Ideal solar efficiency of a 500 nm film (%) | 3.91 | 3.76 | 3.91 | 0.15 | 11.92 |
| Ideal solar efficiency of a 2 µm film (%) | 4.91 | 4.42 | 4.91 | 0.48 | 14.09 |
| Solar limit of a perfect absorber with the same gap (%) | 7.09 | 7.09 | 7.09 | 0.00 | 18.64 |
| Reflectance at 589 nm (%) | 14.67 | 14.70 | 14.67 | 0.03 | 16.96 |

The error bar of HSE06's gaps is the 0.0001 eV between its two meshes, and covers the mesh alone.

#### Limits

The least gap is 0.07 eV under the least direct one, and absorption between the two, which needs a phonon, is left out.

The shift rests on HSE06. Another hybrid can give another gap, which the error bars don't cover.

The exciton's radius is too small for the hydrogen model, so its binding is only a rough size.

Local fields differ between the axes, so they can change the birefringence by far more than its error bar here. A self-consistent response to a field includes them, and this spectrum doesn't.



Further known sources of error: the limited number of empty bands.

## Carrier masses of LiInAgAuI6 (S102)

The bands are VASP's, in r²SCAN, with a Hubbard U where the polymorph has one.

The values are those of state S122, which stands for the polymorph.

### The bands

The cell, in Å, is the one relaxed in r²SCAN+rVV10, with 20 atoms. Tensors below are in its Cartesian frame, directions in square brackets are the nearest short multiples of its vectors, within 8°, and k-points are fractions of its reciprocal vectors.

```
    5.2912     0.0101    -0.0079
   -2.5580     7.7621    -0.0387
   -2.5654    -1.8539    18.1345
```

The density was found in r²SCAN without spin–orbit coupling, in VASP, with plane waves to 500 eV on a 5×4×2 mesh. rVV10, which serves the forces, is left out.

VASP printed these iterations, with the energy, its change and the residuals:

```
       N       E                     dE             d eps       ncg     rms          rms(c)
DAV:   1    -0.498792219761E+03   -0.49879E+03   -0.69434E+00  9300   0.191E+01    0.583E+00
DAV:   2    -0.498623661828E+03    0.16856E+00   -0.94172E-01 10005   0.119E+01    0.502E+00
DAV:   3    -0.498630637696E+03   -0.69759E-02   -0.29956E-01 10260   0.350E+00    0.344E+00
DAV:   4    -0.498639805062E+03   -0.91674E-02   -0.94252E-02  8820   0.506E+00    0.792E-01
DAV:   5    -0.498631279105E+03    0.85260E-02   -0.28675E-02  8865   0.262E+00    0.285E-01
DAV:   6    -0.498631320124E+03   -0.41019E-04   -0.13374E-02  9930   0.879E-01    0.275E-01
DAV:   7    -0.498631473537E+03   -0.15341E-03   -0.12287E-03  8385   0.202E-01    0.366E-01
DAV:   8    -0.498631451131E+03    0.22406E-04   -0.80689E-05  4665   0.172E-01    0.287E-01
DAV:   9    -0.498631515389E+03   -0.64258E-04   -0.60452E-04  8925   0.168E-01    0.165E-01
DAV:  10    -0.498631519231E+03   -0.38421E-05   -0.20066E-05  3630   0.701E-02
   1 F= -.49863152E+03 E0= -.49863152E+03  d E =-.200646E-92
```

Transport needs the bands' slopes within a few kT of each edge, which a uniform mesh smooths over where a valley is narrow. So the levels were found on an 8×6×4 mesh. No band bends sharply enough near an edge to need a finer spacing there. The mesh has 100 distinct k-points. 15 valence and 4 conduction bands come within 1.2 eV of the edges, and BoltzTraP2 fitted each by a Fourier series that reaches 134 Å in real space. The density, the levels and the fit took 1179 s on 60 CPUs (Intel Xeon).

These are the levels in eV that VASP returned at those k-points, beginning with the nearest to either edge. V1 is the highest valence level and C1 the lowest conduction level.

| k | V3 | V2 | V1 | C1 | C2 | C3 |
| --- | --- | --- | --- | --- | --- | --- |
| (0.5, 0, 0) | 1.2792 | 1.3373 | 1.7373 | 4.0919 | 4.2849 | 4.5890 |
| (0, 0, 0) | 1.3052 | 1.3803 | 1.5026 | 3.9588 | 4.3552 | 4.7157 |
| (0.5, 0, 0.25) | 1.2785 | 1.3417 | 1.7360 | 4.0525 | 4.3330 | 4.5736 |
| (0.5, 0, 0.5) | 1.2787 | 1.3449 | 1.7347 | 4.0223 | 4.3766 | 4.5536 |
| (0.375, 0, 0.25) | 1.3035 | 1.3378 | 1.7005 | 4.1204 | 4.3297 | 4.6235 |
| (0.375, 0, 0) | 1.3040 | 1.3371 | 1.6997 | 4.1307 | 4.3171 | 4.6269 |
| (0.375, 0, 0.5) | 1.3007 | 1.3354 | 1.6966 | 4.1100 | 4.3396 | 4.6135 |
| (0.375, 0, −0.25) | 1.3013 | 1.3343 | 1.6957 | 4.1194 | 4.3275 | 4.6172 |
| (0, 0, 0.25) | 1.3093 | 1.3611 | 1.4982 | 4.0043 | 4.3057 | 4.7325 |
| (0.5, 0.167, −0.25) | 1.2885 | 1.3654 | 1.6900 | 4.0845 | 4.3417 | 4.5428 |
| (0.5, 0.167, 0) | 1.2767 | 1.3701 | 1.6872 | 4.0992 | 4.3178 | 4.5521 |
| (0.5, 0.167, 0.5) | 1.2798 | 1.3710 | 1.6858 | 4.0729 | 4.3559 | 4.5289 |
| (0.5, 0.167, 0.25) | 1.2665 | 1.3753 | 1.6829 | 4.0862 | 4.3318 | 4.5397 |
| (0.375, 0.167, 0) | 1.2938 | 1.3095 | 1.6680 | 4.1394 | 4.3068 | 4.5605 |
| (0.375, 0.167, −0.25) | 1.2859 | 1.3124 | 1.6674 | 4.1244 | 4.3208 | 4.5546 |
| (0.5, 0.5, 0) | 1.4102 | 1.4495 | 1.5520 | 4.0307 | 4.3842 | 4.5982 |
| (0.375, 0.167, 0.25) | 1.3001 | 1.3170 | 1.6649 | 4.1259 | 4.3076 | 4.5576 |
| (0.375, 0.167, 0.5) | 1.2932 | 1.3199 | 1.6642 | 4.1117 | 4.3208 | 4.5517 |
| (0, 0.167, 0) | 1.3214 | 1.3466 | 1.5035 | 4.0450 | 4.3631 | 4.7393 |
| (0.375, −0.167, 0.25) | 1.2922 | 1.4146 | 1.6484 | 4.1278 | 4.3537 | 4.6529 |
| (0.375, −0.167, 0.5) | 1.2949 | 1.4129 | 1.6473 | 4.1378 | 4.3369 | 4.6543 |
| (0.375, −0.167, 0) | 1.2903 | 1.4152 | 1.6472 | 4.1336 | 4.3443 | 4.6514 |
| (0.375, −0.167, −0.25) | 1.2920 | 1.4138 | 1.6461 | 4.1444 | 4.3270 | 4.6524 |
| (0.5, 0.5, 0.25) | 1.4032 | 1.4524 | 1.5574 | 4.0622 | 4.3392 | 4.6146 |
| (0, 0, 0.5) | 1.3086 | 1.3459 | 1.4940 | 4.0705 | 4.2371 | 4.7474 |
| (0.5, 0.333, 0) | 1.3491 | 1.4555 | 1.5749 | 4.0707 | 4.3643 | 4.5627 |
| (0, 0.167, 0.25) | 1.3270 | 1.3350 | 1.4998 | 4.0717 | 4.3515 | 4.7393 |
| (0, 0.167, −0.25) | 1.3038 | 1.3441 | 1.4956 | 4.0776 | 4.3066 | 4.7632 |
| (0.5, 0.333, −0.25) | 1.3559 | 1.4544 | 1.5791 | 4.0879 | 4.3412 | 4.5736 |
| (0.25, 0, 0.25) | 1.3160 | 1.3670 | 1.6070 | 4.2216 | 4.2750 | 4.7832 |
| (0.5, 0.333, 0.25) | 1.3402 | 1.4587 | 1.5759 | 4.0899 | 4.3425 | 4.5560 |
| (0.125, 0, 0) | 1.3179 | 1.3952 | 1.4924 | 4.0910 | 4.3163 | 4.7361 |
| (0.25, 0, 0) | 1.3204 | 1.3601 | 1.6041 | 4.2242 | 4.2715 | 4.7809 |
| (0.25, 0, 0.5) | 1.3274 | 1.3733 | 1.6003 | 4.2283 | 4.2634 | 4.7789 |
| (0.25, 0, −0.25) | 1.3286 | 1.3690 | 1.5973 | 4.2324 | 4.2584 | 4.7766 |
| (0.125, 0, −0.25) | 1.3242 | 1.3975 | 1.4841 | 4.0991 | 4.3011 | 4.7420 |
| (0.125, −0.167, 0) | 1.3325 | 1.3666 | 1.5395 | 4.0996 | 4.3120 | 4.7256 |
| (0.5, 0.5, 0.5) | 1.3976 | 1.4547 | 1.5624 | 4.1052 | 4.2857 | 4.6282 |
| (0.125, −0.167, −0.25) | 1.3315 | 1.3734 | 1.5380 | 4.1061 | 4.3200 | 4.7221 |
| (0.375, −0.333, 0.25) | 1.3671 | 1.4835 | 1.5664 | 4.1103 | 4.3573 | 4.6624 |
| (0.375, 0.5, 0.25) | 1.3675 | 1.4466 | 1.5477 | 4.1105 | 4.3369 | 4.6145 |
| (0.5, 0.333, 0.5) | 1.3485 | 1.4579 | 1.5799 | 4.1109 | 4.3157 | 4.5670 |
| (0, 0.167, 0.5) | 1.3029 | 1.3391 | 1.4921 | 4.1131 | 4.2859 | 4.7636 |
| (0.25, −0.167, 0.25) | 1.3326 | 1.4291 | 1.5812 | 4.2120 | 4.2787 | 4.7476 |
| (0.375, 0.5, 0) | 1.3675 | 1.4508 | 1.5409 | 4.1153 | 4.3268 | 4.6199 |
| (0.375, −0.333, 0) | 1.3674 | 1.4828 | 1.5605 | 4.1158 | 4.3436 | 4.6684 |
| (0.25, −0.167, 0.5) | 1.3346 | 1.4261 | 1.5802 | 4.2140 | 4.2782 | 4.7469 |
| (0.25, −0.167, 0) | 1.3347 | 1.4224 | 1.5770 | 4.2209 | 4.2673 | 4.7451 |
| (0.25, −0.167, −0.25) | 1.3368 | 1.4191 | 1.5760 | 4.2233 | 4.2662 | 4.7444 |
| (0, 0.5, 0.5) | 1.1961 | 1.3566 | 1.4613 | 4.1223 | 4.4239 | 4.8215 |
| (0.25, 0.167, 0) | 1.2567 | 1.3516 | 1.5733 | 4.2385 | 4.2642 | 4.7004 |
| (0.25, 0.167, 0.25) | 1.2676 | 1.3606 | 1.5713 | 4.2343 | 4.2616 | 4.6996 |
| (0.375, −0.333, 0.5) | 1.3680 | 1.4840 | 1.5704 | 4.1344 | 4.3239 | 4.6701 |
| (0.375, 0.333, 0.5) | 1.2995 | 1.4014 | 1.5703 | 4.1389 | 4.3086 | 4.5564 |
| (0.125, 0, 0.25) | 1.3048 | 1.4016 | 1.5050 | 4.1269 | 4.2830 | 4.7439 |
| (0.375, 0.333, −0.25) | 1.2986 | 1.4043 | 1.5688 | 4.1468 | 4.3130 | 4.5613 |
| (0.25, 0.167, −0.25) | 1.2678 | 1.3517 | 1.5683 | 4.2394 | 4.2565 | 4.6912 |
| (0.375, 0.333, 0.25) | 1.3109 | 1.4046 | 1.5643 | 4.1297 | 4.3085 | 4.5569 |
| (0.25, 0.167, 0.5) | 1.2783 | 1.3607 | 1.5661 | 4.2339 | 4.2551 | 4.6904 |
| (0.375, −0.333, −0.25) | 1.3681 | 1.4832 | 1.5648 | 4.1423 | 4.3084 | 4.6753 |
| (0.375, 0.333, 0) | 1.3088 | 1.4080 | 1.5627 | 4.1373 | 4.3133 | 4.5618 |
| (0.375, 0.5, 0.5) | 1.3692 | 1.4502 | 1.5459 | 4.1346 | 4.3202 | 4.6161 |
| (0, 0.333, 0.25) | 1.2609 | 1.3499 | 1.4839 | 4.1347 | 4.4041 | 4.7923 |
| (0, 0.333, 0.5) | 1.2606 | 1.3427 | 1.4771 | 4.1347 | 4.3822 | 4.8029 |
| (0.125, −0.167, 0.25) | 1.3289 | 1.3638 | 1.5493 | 4.1352 | 4.2696 | 4.7368 |
| (0.25, −0.333, 0.25) | 1.3271 | 1.4495 | 1.5590 | 4.2137 | 4.2696 | 4.7149 |
| (0.25, −0.333, 0.5) | 1.3308 | 1.4489 | 1.5588 | 4.2095 | 4.2817 | 4.7178 |
| (0.125, 0, 0.5) | 1.3088 | 1.4043 | 1.4977 | 4.1405 | 4.2627 | 4.7495 |
| (0.375, 0.5, −0.25) | 1.3698 | 1.4548 | 1.5387 | 4.1412 | 4.3083 | 4.6216 |
| (0.125, −0.167, 0.5) | 1.3292 | 1.3683 | 1.5481 | 4.1421 | 4.2767 | 4.7337 |
| (0, 0.5, 0.25) | 1.1964 | 1.3580 | 1.4649 | 4.1422 | 4.4028 | 4.8311 |
| (0.25, −0.333, 0) | 1.3286 | 1.4508 | 1.5519 | 4.2199 | 4.2641 | 4.7145 |
| (0.25, −0.333, −0.25) | 1.3320 | 1.4504 | 1.5515 | 4.2143 | 4.2777 | 4.7175 |
| (0, 0.333, 0) | 1.2634 | 1.3500 | 1.4863 | 4.1454 | 4.3770 | 4.8061 |
| (0.125, 0.167, −0.25) | 1.2767 | 1.3907 | 1.4539 | 4.1459 | 4.3221 | 4.8014 |
| (0, 0.333, −0.25) | 1.2636 | 1.3426 | 1.4796 | 4.1464 | 4.3552 | 4.8154 |
| (0.125, 0.167, 0) | 1.2597 | 1.3983 | 1.4568 | 4.1465 | 4.3407 | 4.7960 |
| (0.125, −0.333, −0.25) | 1.2815 | 1.3909 | 1.5347 | 4.1524 | 4.3569 | 4.7493 |
| (0.125, −0.333, 0) | 1.2855 | 1.3890 | 1.5352 | 4.1555 | 4.3331 | 4.7577 |
| (0.125, 0.5, 0.5) | 1.2510 | 1.3778 | 1.4807 | 4.1602 | 4.3664 | 4.7679 |
| (0.125, −0.333, 0.25) | 1.2880 | 1.3799 | 1.5354 | 4.1678 | 4.3065 | 4.7628 |
| (0.125, −0.333, 0.5) | 1.2838 | 1.3821 | 1.5348 | 4.1623 | 4.3320 | 4.7551 |
| (0.125, 0.167, 0.25) | 1.2673 | 1.3966 | 1.4577 | 4.1625 | 4.3276 | 4.7983 |
| (0.125, 0.167, 0.5) | 1.2840 | 1.3887 | 1.4545 | 4.1631 | 4.3078 | 4.8037 |
| (0.125, 0.333, 0.5) | 1.2380 | 1.3657 | 1.4433 | 4.1632 | 4.3544 | 4.7970 |
| (0, 0.5, 0) | 1.1975 | 1.3595 | 1.4683 | 4.1655 | 4.3787 | 4.8407 |
| (0.125, 0.5, 0.25) | 1.2498 | 1.3812 | 1.4831 | 4.1703 | 4.3488 | 4.7754 |
| (0.125, 0.5, −0.25) | 1.2508 | 1.3815 | 1.4858 | 4.1711 | 4.3677 | 4.7688 |
| (0.125, 0.333, −0.25) | 1.2345 | 1.3693 | 1.4472 | 4.1715 | 4.3510 | 4.7978 |
| (0.125, 0.333, 0.25) | 1.2382 | 1.3636 | 1.4500 | 4.1728 | 4.3572 | 4.7967 |
| (0.25, 0.5, 0.25) | 1.2858 | 1.4264 | 1.5153 | 4.2228 | 4.2607 | 4.6679 |
| (0.125, 0.333, 0) | 1.2357 | 1.3673 | 1.4538 | 4.1812 | 4.3536 | 4.7977 |
| (0.25, 0.5, 0.5) | 1.2868 | 1.4314 | 1.5140 | 4.2185 | 4.2734 | 4.6703 |
| (0.125, 0.5, 0) | 1.2497 | 1.3847 | 1.4882 | 4.1821 | 4.3490 | 4.7765 |
| (0.25, 0.333, 0.25) | 1.2481 | 1.3820 | 1.5122 | 4.2347 | 4.2530 | 4.6496 |
| (0.25, 0.333, 0.5) | 1.2556 | 1.3773 | 1.5121 | 4.2277 | 4.2594 | 4.6441 |
| (0.25, 0.5, 0) | 1.2813 | 1.4308 | 1.5116 | 4.2271 | 4.2671 | 4.6726 |
| (0.25, 0.5, −0.25) | 1.2823 | 1.4360 | 1.5100 | 4.2227 | 4.2800 | 4.6751 |
| (0.25, 0.333, 0) | 1.2411 | 1.3811 | 1.5094 | 4.2419 | 4.2613 | 4.6558 |
| (0.25, 0.333, −0.25) | 1.2490 | 1.3759 | 1.5094 | 4.2348 | 4.2678 | 4.6502 |

BoltzTraP2 returned 1.7372 eV for the valence band's top and 3.9588 eV for the conduction band's bottom. Their difference is a gap of 2.222 eV, against 2.199 eV in the run that relaxed the cell, which had rVV10 and other settings. A semilocal gap is too narrow, and a hybrid functional widens it by mixing in exact exchange. In separate runs in our DFT code, the dielectric-dependent hybrid of r²SCAN made this state's gap 1.421 eV wider than r²SCAN did, so for transport the two sides were moved that much further apart. That matters only for carriers that heat excites across it, and leaves the masses as they are.

A series can swing between its points, so 36 further k-points beside the edges were calculated and kept out of the fit:

| k | V1 calculated | V1 fitted | C1 calculated | C1 fitted |
| --- | --- | --- | --- | --- |
| (0.004, −0.012, −0.011) | 1.5028 | 1.5027 | 3.9594 | 3.9594 |
| (−0.02, −0.009, 0.028) | 1.4996 | 1.5003 | 3.9638 | 3.9643 |
| (−0.012, 0.032, −0.071) | 1.5041 | 1.5035 | 3.9672 | 3.9683 |
| (−0.051, 0.059, 0.057) | 1.5069 | 1.5071 | 3.9865 | 3.9879 |
| (0.004, −0.012, 0.239) | 1.4988 | 1.4987 | 4.0018 | 4.0021 |
| (−0.02, −0.009, 0.278) | 1.4933 | 1.4946 | 4.0135 | 4.0146 |
| (−0.012, 0.032, 0.179) | 1.5012 | 1.5012 | 3.9854 | 3.9850 |
| (−0.051, 0.059, 0.307) | 1.5045 | 1.5040 | 4.0346 | 4.0370 |
| (0.004, 0.155, −0.011) | 1.5016 | 1.5016 | 4.0372 | 4.0376 |
| (−0.02, 0.158, 0.028) | 1.5136 | 1.5137 | 4.0326 | 4.0333 |
| (−0.012, 0.199, −0.071) | 1.5074 | 1.5076 | 4.0703 | 4.0697 |
| (−0.051, 0.226, 0.057) | 1.5258 | 1.5267 | 4.0819 | 4.0803 |
| (0.379, −0.012, −0.011) | 1.7003 | 1.7003 | 4.1286 | 4.1278 |
| (0.355, −0.009, 0.028) | 1.6875 | 1.6888 | 4.1434 | 4.1488 |
| (0.363, 0.032, −0.071) | 1.6924 | 1.6932 | 4.1378 | 4.1404 |
| (0.324, 0.059, 0.057) | 1.6663 | 1.6686 | 4.1682 | 4.1814 |
| (0.379, −0.012, 0.239) | 1.7015 | 1.7016 | 4.1188 | 4.1183 |
| (0.355, −0.009, 0.278) | 1.6878 | 1.6889 | 4.1355 | 4.1398 |
| (0.363, 0.032, 0.179) | 1.6948 | 1.6950 | 4.1336 | 4.1364 |
| (0.324, 0.059, 0.307) | 1.6648 | 1.6665 | 4.1630 | 4.1738 |
| (−0.496, −0.012, −0.011) | 1.7370 | 1.7371 | 4.0919 | 4.0918 |
| (0.48, −0.009, 0.028) | 1.7360 | 1.7362 | 4.0926 | 4.0912 |
| (0.488, 0.032, −0.071) | 1.7355 | 1.7359 | 4.0882 | 4.0873 |
| (0.449, 0.059, 0.057) | 1.7273 | 1.7278 | 4.0987 | 4.0933 |
| (−0.496, −0.012, 0.239) | 1.7360 | 1.7361 | 4.0550 | 4.0549 |
| (0.48, −0.009, 0.278) | 1.7351 | 1.7351 | 4.0513 | 4.0508 |
| (0.488, 0.032, 0.179) | 1.7343 | 1.7345 | 4.0696 | 4.0698 |
| (0.449, 0.059, 0.307) | 1.7254 | 1.7254 | 4.0584 | 4.0581 |
| (−0.496, −0.012, 0.489) | 1.7345 | 1.7345 | 4.0227 | 4.0227 |
| (0.48, −0.009, −0.472) | 1.7333 | 1.7333 | 4.0258 | 4.0260 |
| (0.488, 0.032, 0.429) | 1.7328 | 1.7329 | 4.0273 | 4.0280 |
| (0.449, 0.059, −0.443) | 1.7247 | 1.7249 | 4.0398 | 4.0403 |
| (−0.496, 0.488, −0.011) | 1.5520 | 1.5520 | 4.0310 | 4.0310 |
| (0.48, 0.491, 0.028) | 1.5518 | 1.5517 | 4.0336 | 4.0337 |
| (0.488, −0.468, −0.071) | 1.5526 | 1.5524 | 4.0363 | 4.0369 |
| (0.449, −0.441, 0.057) | 1.5519 | 1.5519 | 4.0458 | 4.0460 |

Over all the bands, weighted by how near each level is to its edge, the root mean square miss is 1.7 meV. The series doesn't overshoot the calculated edges.

### Valleys and band edges

A valley is a minimum of a band's distance from the gap. Minima with a barrier of under 15 meV between them count as one valley, which is placed at a point of symmetry if it holds one, and its depth is that of its lowest point. These lie within 0.3 eV of their edge. Copies are those that symmetry makes, less any that are joined in that way, and more copies or bands hold more carriers at the same energy.

| Carriers | k | Depth (eV) | Copies | Bands |
| --- | --- | --- | --- | --- |
| holes | (0.5, 0, 0) | 0.000 | 1 | 1 |
| holes | (0.375, −0.333, 0.5) | 0.253 | 2 | 1 |
| electrons | (0, 0, 0) | 0.000 | 1 | 1 |
| electrons | (0.5, 0, 0.5) | 0.064 | 1 | 1 |
| electrons | (0.5, 0.5, 0) | 0.072 | 1 | 1 |
| electrons | (0, 0, 0.5) | 0.278 | 1 | 1 |

The highest valence band is 0.29 eV wide among the calculated points, and the lowest conduction band 0.28 eV.

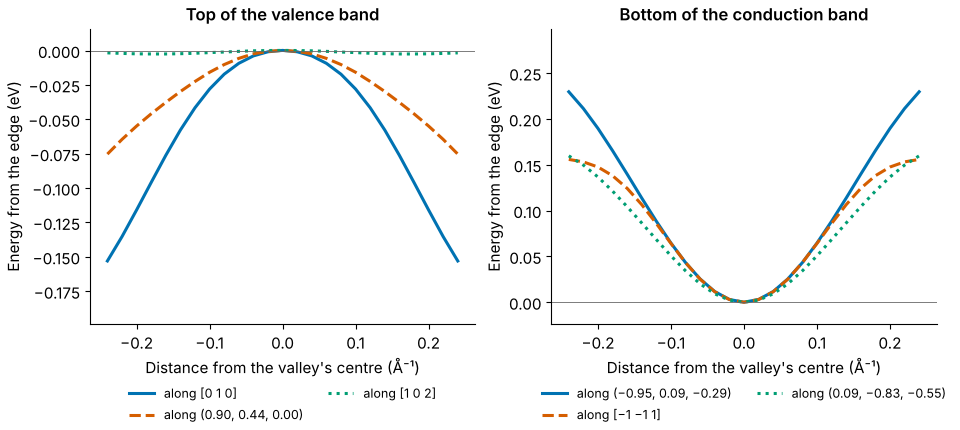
The interpolated bands of LiInAgAuI6 (S102) near each edge, in r²SCAN, along the three principal axes of that side's conductivity. Thick lines are the band at the edge, and thin ones any of the next three that come into view. The two panels have their own scales.

The band at the holes' edge, in eV from that edge, through k = (0.5, 0, 0):

| Distance (Å⁻¹) | Along [0 1 0] | Along (0.90, 0.44, 0.00) | Along [1 0 2] |
| --- | --- | --- | --- |
| −0.24 | −0.1530 | −0.0753 | −0.0017 |
| −0.22 | −0.1353 | −0.0646 | −0.0021 |
| −0.20 | −0.1159 | −0.0549 | −0.0024 |
| −0.18 | −0.0959 | −0.0460 | −0.0025 |
| −0.16 | −0.0762 | −0.0377 | −0.0025 |
| −0.14 | −0.0578 | −0.0298 | −0.0023 |
| −0.12 | −0.0416 | −0.0225 | −0.0020 |
| −0.10 | −0.0280 | −0.0158 | −0.0015 |
| −0.08 | −0.0172 | −0.0102 | −0.0011 |
| −0.06 | −0.0093 | −0.0057 | −0.0006 |
| −0.04 | −0.0039 | −0.0024 | −0.0002 |
| −0.02 | −0.0009 | −0.0006 | 0.0000 |
| 0.00 | 0.0001 | 0.0001 | 0.0001 |
| 0.02 | −0.0009 | −0.0006 | 0.0000 |
| 0.04 | −0.0039 | −0.0024 | −0.0002 |
| 0.06 | −0.0093 | −0.0057 | −0.0006 |
| 0.08 | −0.0172 | −0.0102 | −0.0011 |
| 0.10 | −0.0280 | −0.0158 | −0.0015 |
| 0.12 | −0.0416 | −0.0225 | −0.0020 |
| 0.14 | −0.0578 | −0.0298 | −0.0023 |
| 0.16 | −0.0762 | −0.0377 | −0.0025 |
| 0.18 | −0.0959 | −0.0460 | −0.0025 |
| 0.20 | −0.1159 | −0.0549 | −0.0024 |
| 0.22 | −0.1353 | −0.0646 | −0.0021 |
| 0.24 | −0.1530 | −0.0753 | −0.0017 |

Its rise is its mean move away from the gap at ±0.04 Å⁻¹, and a parabola has m/mₑ = 3.81 eV Å² × k² over that rise. These masses are the fitted series' at this one point, and the next section's average over all the warm carriers. A rise that is smaller than the fit's miss of 1.7 meV gives only a rough one.

| Along | Rise (meV) | Mass (mₑ) |
| --- | --- | --- |
| [0 1 0] | 4.00 | 1.5 |
| (0.90, 0.44, 0.00) | 2.50 | 2.4 |
| [1 0 2] | 0.30 | 20 |

The band at the electrons' edge, in eV from that edge, through k = (0, 0, 0):

| Distance (Å⁻¹) | Along (−0.95, 0.09, −0.29) | Along [−1 −1 1] | Along (0.09, −0.83, −0.55) |
| --- | --- | --- | --- |
| −0.24 | 0.2296 | 0.1558 | 0.1597 |
| −0.22 | 0.2113 | 0.1531 | 0.1496 |
| −0.20 | 0.1896 | 0.1475 | 0.1366 |
| −0.18 | 0.1653 | 0.1380 | 0.1212 |
| −0.16 | 0.1397 | 0.1242 | 0.1042 |
| −0.14 | 0.1136 | 0.1064 | 0.0864 |
| −0.12 | 0.0883 | 0.0858 | 0.0683 |
| −0.10 | 0.0645 | 0.0641 | 0.0506 |
| −0.08 | 0.0432 | 0.0432 | 0.0342 |
| −0.06 | 0.0253 | 0.0251 | 0.0200 |
| −0.04 | 0.0116 | 0.0114 | 0.0091 |
| −0.02 | 0.0030 | 0.0029 | 0.0023 |
| 0.00 | 0.0000 | 0.0000 | 0.0000 |
| 0.02 | 0.0030 | 0.0029 | 0.0023 |
| 0.04 | 0.0116 | 0.0114 | 0.0091 |
| 0.06 | 0.0253 | 0.0251 | 0.0200 |
| 0.08 | 0.0432 | 0.0432 | 0.0342 |
| 0.10 | 0.0645 | 0.0641 | 0.0506 |
| 0.12 | 0.0883 | 0.0858 | 0.0683 |
| 0.14 | 0.1136 | 0.1064 | 0.0864 |
| 0.16 | 0.1397 | 0.1242 | 0.1042 |
| 0.18 | 0.1653 | 0.1380 | 0.1212 |
| 0.20 | 0.1896 | 0.1475 | 0.1366 |
| 0.22 | 0.2113 | 0.1531 | 0.1496 |
| 0.24 | 0.2296 | 0.1558 | 0.1597 |

Its rises and masses are found in the same way.

| Along | Rise (meV) | Mass (mₑ) |
| --- | --- | --- |
| (−0.95, 0.09, −0.29) | 11.60 | 0.53 |
| [−1 −1 1] | 11.40 | 0.53 |
| (0.09, −0.83, −0.55) | 9.10 | 0.67 |

### Effective masses

The mass that counts for conduction averages over every valley and band that the carriers occupy. With one time τ between collisions, σ = ne²τ/m, so the calculated σ/τ and n give the tensor 1/m without any knowledge of τ.

For holes at 300 K, BoltzTraP2 returned these densities and conductivities, with σ/τ in 10¹⁶ S/(m s):

| Fermi level into the band (eV) | Holes per cm³ | xx | xy | xz | yy | yz | zz |
| --- | --- | --- | --- | --- | --- | --- | --- |
| −0.230 | 1.46×10¹⁶ | 0.0177 | −0.0059 | 0.0000 | 0.0270 | −0.0001 | 0.0002 |
| −0.210 | 3.16×10¹⁶ | 0.0383 | −0.0129 | 0.0000 | 0.0585 | −0.0001 | 0.0004 |
| −0.190 | 6.85×10¹⁶ | 0.0830 | −0.0279 | 0.0000 | 0.1268 | −0.0003 | 0.0009 |
| −0.170 | 1.48×10¹⁷ | 0.1800 | −0.0605 | −0.0001 | 0.2748 | −0.0007 | 0.0020 |
| −0.150 | 3.21×10¹⁷ | 0.3898 | −0.1311 | −0.0002 | 0.5953 | −0.0014 | 0.0044 |
| −0.130 | 6.95×10¹⁷ | 0.8434 | −0.2839 | −0.0003 | 1.2882 | −0.0031 | 0.0094 |
| −0.110 | 1.50×10¹⁸ | 1.8214 | −0.6135 | −0.0007 | 2.7820 | −0.0066 | 0.0204 |
| −0.090 | 3.23×10¹⁸ | 3.9167 | −1.3212 | −0.0015 | 5.9824 | −0.0144 | 0.0436 |
| −0.070 | 6.89×10¹⁸ | 8.3469 | −2.8245 | −0.0033 | 12.7498 | −0.0312 | 0.0922 |
| −0.050 | 1.44×10¹⁹ | 17.4660 | −5.9485 | −0.0071 | 26.6795 | −0.0672 | 0.1900 |
| −0.030 | 2.93×10¹⁹ | 35.2947 | −12.1712 | −0.0147 | 53.9012 | −0.1431 | 0.3724 |
| −0.010 | 5.62×10¹⁹ | 67.2157 | −23.6825 | −0.0287 | 102.5070 | −0.2939 | 0.6728 |
| +0.010 | 9.93×10¹⁹ | 117.6210 | −42.7553 | −0.0502 | 178.4430 | −0.5583 | 1.0884 |

Between those rows, the 1.0×10¹⁷ holes per cm³ of a net doping of 10¹⁷ have this σ/τ, in the same unit:

```
    0.1213    -0.0408     0.0000
   -0.0408     0.1853    -0.0004
    0.0000    -0.0004     0.0014
```

Dividing by ne²/mₑ = 0.2818, also in that unit, gives 1/m in 1/mₑ:

```
    0.430    -0.145     0.000
   -0.145     0.657    -0.002
    0.000    -0.002     0.005
```

Its principal masses are 1.4 along [0 1 0], 2.8 along (0.90, 0.44, 0.00) and over 30 along [1 0 2]. The conductivity mass of grains side by side is their harmonic mean, 2.75 mₑ. The Fermi level lies 0.180 eV from the edge, inside the gap, where one parabolic band of free electrons would hold 2.36×10¹⁶ per cm³. The density-of-states mass is therefore (1.00×10¹⁷/2.36×10¹⁶)^(2/3) = 2.62 mₑ.

With four different tenths of the k-points left out of the fit, though never the two at the edges, the conductivity mass is 2.726, 2.747, 2.739 and 2.739. Its largest change, 0.020 mₑ, is taken as the error from the sampling.

For electrons at 300 K, BoltzTraP2 returned these densities and conductivities, with σ/τ in 10¹⁶ S/(m s):

| Fermi level into the band (eV) | Electrons per cm³ | xx | xy | xz | yy | yz | zz |
| --- | --- | --- | --- | --- | --- | --- | --- |
| −0.190 | 1.30×10¹⁶ | 0.0417 | 0.0001 | 0.0020 | 0.0304 | −0.0043 | 0.0344 |
| −0.170 | 2.81×10¹⁶ | 0.0905 | 0.0003 | 0.0044 | 0.0658 | −0.0094 | 0.0746 |
| −0.150 | 6.09×10¹⁶ | 0.1960 | 0.0007 | 0.0095 | 0.1426 | −0.0204 | 0.1616 |
| −0.130 | 1.32×10¹⁷ | 0.4245 | 0.0015 | 0.0205 | 0.3087 | −0.0441 | 0.3499 |
| −0.110 | 2.85×10¹⁷ | 0.9181 | 0.0033 | 0.0443 | 0.6673 | −0.0954 | 0.7564 |
| −0.090 | 6.17×10¹⁷ | 1.9805 | 0.0072 | 0.0955 | 1.4381 | −0.2056 | 1.6303 |
| −0.070 | 1.33×10¹⁸ | 4.2490 | 0.0158 | 0.2046 | 3.0783 | −0.4402 | 3.4915 |
| −0.050 | 2.83×10¹⁸ | 9.0150 | 0.0347 | 0.4325 | 6.5004 | −0.9301 | 7.3801 |
| −0.030 | 5.95×10¹⁸ | 18.7242 | 0.0774 | 0.8915 | 13.3721 | −1.9151 | 15.2088 |
| −0.010 | 1.22×10¹⁹ | 37.5003 | 0.1751 | 1.7595 | 26.2878 | −3.7707 | 29.9843 |
| +0.010 | 2.41×10¹⁹ | 71.2765 | 0.3975 | 3.2563 | 48.3307 | −6.9453 | 55.3188 |
| +0.030 | 4.55×10¹⁹ | 127.5300 | 0.8780 | 5.5771 | 81.9093 | −11.7797 | 93.9434 |
| +0.050 | 8.24×10¹⁹ | 215.5530 | 1.8123 | 8.8353 | 127.6350 | −18.3076 | 145.9570 |

Between those rows, the 1.0×10¹⁷ electrons per cm³ of a net doping of 10¹⁷ have this σ/τ, in the same unit:

```
    0.3218     0.0012     0.0155
    0.0012     0.2341    -0.0335
    0.0155    -0.0335     0.2653
```

Dividing by ne²/mₑ = 0.2818, also in that unit, gives 1/m in 1/mₑ:

```
    1.142     0.004     0.055
    0.004     0.831    -0.119
    0.055    -0.119     0.941
```

Its principal masses are 0.86 along (0.95, −0.09, 0.29), 1.0 along [−1 −1 1] and 1.3 along (−0.09, 0.83, 0.55). The conductivity mass of grains side by side is their harmonic mean, 1.03 mₑ. The Fermi level lies 0.137 eV from the edge, inside the gap, where one parabolic band of free electrons would hold 1.24×10¹⁷ per cm³. The density-of-states mass is therefore (1.00×10¹⁷/1.24×10¹⁷)^(2/3) = 0.865 mₑ.

With four different tenths of the k-points left out of the fit, though never the two at the edges, the conductivity mass is 1.027, 1.074, 1.046 and 1.039. Its largest change, 0.045 mₑ, is taken as the error from the sampling. BoltzTraP2's four fits and sums, for both carriers, took 16 s on 4 CPUs (AMD EPYC).

Hotter carriers reach further from the edge, where a band is no longer a parabola and other valleys begin:

| Carriers | T (K) | Lightest | Middle | Heaviest | Conductivity mass | Density-of-states mass |
| --- | --- | --- | --- | --- | --- | --- |
| holes | 300 | 1.37 | 2.78 | over 30 | 2.75 | 2.62 |
| holes | 600 | 1.83 | 3.74 | over 30 | 3.67 | 2.35 |
| holes | 900 | 2.72 | 5.38 | over 30 | 5.39 | 2.39 |
| electrons | 300 | 0.863 | 0.997 | 1.33 | 1.03 | 0.865 |
| electrons | 600 | 1.51 | 2.90 | 3.90 | 2.37 | 1.51 |
| electrons | 900 | 2.20 | 5.64 | 7.75 | 3.94 | 1.89 |

### The undoped crystal

A band holds carriers as N = 2(m kT/2πħ²)^(3/2) levels at its edge would, with m the density-of-states mass above. Heat then excites nᵢ = √(N_c N_v) exp(−E_g/2kT) of each kind. The gap is 2.222 + 1.421 = 3.643 eV, with the correction from the dielectric-dependent hybrid of r²SCAN, and is kept at its value for atoms at rest. Hybrids differ in how much exact exchange they mix in, and so in the gap. In the calculation of this polymorph's optics, HSE06 widens it by 2.802 − 2.197 = 0.605 eV. That would multiply nᵢ at 300 K by exp((1.421 − 0.605) eV/2kT), which is about 7.1×10⁶, and shows how uncertain nᵢ is.

| T (K) | N_c (per cm³) | N_v (per cm³) | E_g/2kT | nᵢ (per cm³) | Fermi level above the valence top (eV) |
| --- | --- | --- | --- | --- | --- |
| 300 | 2.02×10¹⁹ | 1.07×10²⁰ | 70.45 | 1.18×10⁻¹¹ | 1.843 |
| 600 | 1.32×10²⁰ | 2.56×10²⁰ | 35.23 | 92400 | 1.838 |
| 900 | 3.38×10²⁰ | 4.81×10²⁰ | 23.48 | 2.55×10¹⁰ | 1.835 |

### The Hall effect

With one kind of carrier alone, a Hall measurement gives n/r in place of the carriers' density n. With one time between collisions, the factor r is 1 for a single parabolic band, and departs from it where bands are warped or where light and heavy carriers conduct together. The sums were taken on a mesh of 99×63×27. For each carrier, S is the sum of v²(−∂f/∂E) along an axis, in 1/mₑ, and A is that of the slopes times the band's curvature in the plane of two axes, in 1/mₑ². For a field along axis 3, r₃ = A₁₂/(S₁S₂), and likewise for the others. None is given where the carriers would have to move along an axis with a mass over 3, since they would hop. A time that changes with energy would raise r. The fit and these sums took 8 s on 16 CPUs (AMD EPYC).

For holes, axes 1, 2 and 3 lie along [0 1 0], (0.90, 0.44, 0.00) and [1 0 2].

| T (K) | Per cm³ | S₁ | S₂ | S₃ | A₂₃ | A₁₃ | A₁₂ | r₃ |
| --- | --- | --- | --- | --- | --- | --- | --- | --- |
| 300 | 10¹⁷ | 0.7279 | 0.3600 | 0.004821 | 0.001301 | 0.002867 | 0.2647 | 1.01 |
| 300 | 10¹⁹ | 0.7272 | 0.3582 | 0.004710 | 0.001256 | 0.002798 | 0.2632 | 1.01 |
| 300 | 10²⁰ | 0.7163 | 0.3417 | 0.003878 | 9.106×10⁻⁴ | 0.002237 | 0.2486 | 1.02 |
| 600 | 10¹⁷ | 0.5425 | 0.2715 | 0.003679 | 2.526×10⁻⁴ | 0.001289 | 0.1719 | 1.18 |
| 600 | 10¹⁹ | 0.5395 | 0.2701 | 0.003661 | 2.358×10⁻⁴ | 0.001264 | 0.1704 | 1.18 |
| 600 | 10²⁰ | 0.5110 | 0.2571 | 0.003533 | 9.210×10⁻⁵ | 0.001050 | 0.1566 | 1.21 |
| 900 | 10¹⁷ | 0.3605 | 0.1924 | 0.003524 | −1.477×10⁻⁴ | 6.459×10⁻⁴ | 0.1010 | 1.48 |
| 900 | 10¹⁹ | 0.3584 | 0.1915 | 0.003520 | −1.538×10⁻⁴ | 6.366×10⁻⁴ | 0.1001 | 1.48 |
| 900 | 10²⁰ | 0.3394 | 0.1833 | 0.003496 | −2.054×10⁻⁴ | 5.580×10⁻⁴ | 0.09245 | 1.51 |

For electrons, axes 1, 2 and 3 lie along (−0.95, 0.09, −0.29), [−1 −1 1] and (0.09, −0.83, −0.55).

| T (K) | Per cm³ | S₁ | S₂ | S₃ | A₂₃ | A₁₃ | A₁₂ | r₁ | r₂ | r₃ |
| --- | --- | --- | --- | --- | --- | --- | --- | --- | --- | --- |
| 300 | 10¹⁷ | 1.159 | 1.003 | 0.7520 | 1.016 | 1.069 | 1.404 | 1.35 | 1.23 | 1.21 |
| 300 | 10¹⁹ | 1.112 | 0.9433 | 0.7035 | 0.9147 | 0.9708 | 1.280 | 1.38 | 1.24 | 1.22 |
| 300 | 10²⁰ | 0.8970 | 0.6446 | 0.4698 | 0.4781 | 0.5506 | 0.7363 | 1.58 | 1.31 | 1.28 |
| 600 | 10¹⁷ | 0.6423 | 0.3658 | 0.2574 | 0.2582 | 0.3033 | 0.4017 | 2.74 | 1.84 | 1.76 |
| 600 | 10¹⁹ | 0.6365 | 0.3587 | 0.2518 | 0.2498 | 0.2947 | 0.3905 | 2.77 | 1.84 | 1.76 |
| 600 | 10²⁰ | 0.5929 | 0.3058 | 0.2110 | 0.1909 | 0.2345 | 0.3111 | 2.96 | 1.88 | 1.79 |
| 900 | 10¹⁷ | 0.4327 | 0.1979 | 0.1302 | 0.1117 | 0.1385 | 0.1820 | 4.34 | 2.47 | 2.26 |
| 900 | 10¹⁹ | 0.4306 | 0.1959 | 0.1287 | 0.1098 | 0.1364 | 0.1793 | 4.36 | 2.48 | 2.27 |
| 900 | 10²⁰ | 0.4127 | 0.1796 | 0.1163 | 0.09473 | 0.1199 | 0.1573 | 4.54 | 2.52 | 2.29 |

### Limits

A mass's error bar is its largest change when a tenth of the k-points is left out of the fit. That covers the sampling alone, and not the functional or the model. Along [1 0 2] the holes' mass is over 3, so their motion that way would be by hopping, and band transport's values along it aren't to be believed. Spin–orbit coupling is left out of S122, though heavy elements make up much of a band edge in the run that relaxed the cell, so that side's mass is uncertain. No Boltzmann mobility is given. It would need the static permittivity and the elastic constants of this cell from DFT. Whether the crystal can be doped is a question for its defects.

## Thermoelectric transport in LiInAgAuI6 (S102)

The bands are VASP's, in r²SCAN, with a Hubbard U where the polymorph has one.

The values are those of state S122, which stands for the polymorph. The bands, and any rates of scattering, are those of the calculation of the carriers.

### From the bands alone

The Seebeck coefficient S is the mean entropy that a carrier takes with it, over its charge. It depends on how the time between collisions changes with energy, and not on its size, so with few carriers, all of one kind, the bands nearly settle it. Rigid bands are filled to each doping. Two simple models show how much it hangs on the scattering: one time for all carriers, and a rate in proportion to the density of states, as sound waves give. σ/τ is the conductivity for each second of that one time. A mean S is tr(σS)/tr σ, in which each direction counts by its conductivity, so off-diagonal terms can put it outside the three entries shown. The second model's rate can turn the sign of S, which is that model's doing and no prediction. Where heat excites about as many carriers as the doping gives, electrons and holes cancel in S, which then hangs on the gap and on the ratio of their times.

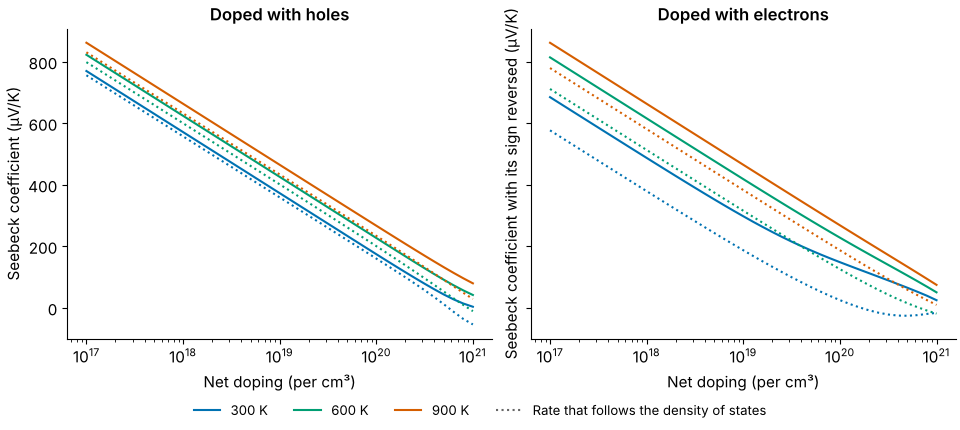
The Seebeck coefficient of LiInAgAuI6 (S102) from its bands alone, for grains side by side. Solid lines give every carrier the same time between collisions, and dotted ones a rate of scattering in proportion to the density of states.

With holes, BoltzTraP2's sums give the following, with S in μV/K:

| T (K) | Net doping per cm³ | Fermi level into the band (eV) | S xx | S yy | S zz | Mean S | Mean S in the second model | σ/τ (S/(m s)) |
| --- | --- | --- | --- | --- | --- | --- | --- | --- |
| 300 | 10¹⁷ | −0.180 | +773 | +765 | +734 | +770 | +756 | 1.03×10¹⁵ |
| 300 | 3×10¹⁷ | −0.152 | +678 | +670 | +640 | +675 | +661 | 3.08×10¹⁵ |
| 300 | 10¹⁸ | −0.121 | +574 | +566 | +536 | +571 | +558 | 1.03×10¹⁶ |
| 300 | 3×10¹⁸ | −0.092 | +480 | +472 | +442 | +477 | +463 | 3.08×10¹⁶ |
| 300 | 10¹⁹ | −0.060 | +376 | +368 | +339 | +373 | +359 | 1.02×10¹⁷ |
| 300 | 3×10¹⁹ | −0.029 | +282 | +272 | +246 | +278 | +264 | 3.06×10¹⁷ |
| 300 | 10²⁰ | +0.010 | +181 | +167 | +153 | +175 | +160 | 9.97×10¹⁷ |
| 300 | 3×10²⁰ | +0.065 | +97 | +68 | +117 | +83 | +62 | 2.71×10¹⁸ |
| 300 | 10²¹ | +0.161 | +29 | −31 | +82 | +4 | −54 | 4.56×10¹⁸ |
| 600 | 10¹⁷ | −0.406 | +836 | +810 | +866 | +823 | +799 | 7.68×10¹⁴ |
| 600 | 3×10¹⁷ | −0.349 | +741 | +715 | +773 | +728 | +704 | 2.30×10¹⁵ |
| 600 | 10¹⁸ | −0.287 | +638 | +612 | +670 | +624 | +600 | 7.68×10¹⁵ |
| 600 | 3×10¹⁸ | −0.230 | +543 | +517 | +576 | +530 | +505 | 2.30×10¹⁶ |
| 600 | 10¹⁹ | −0.167 | +439 | +413 | +473 | +426 | +402 | 7.64×10¹⁶ |
| 600 | 3×10¹⁹ | −0.108 | +345 | +318 | +381 | +331 | +306 | 2.27×10¹⁷ |
| 600 | 10²⁰ | −0.040 | +242 | +213 | +286 | +227 | +201 | 7.25×10¹⁷ |
| 600 | 3×10²⁰ | +0.033 | +150 | +117 | +211 | +133 | +101 | 1.90×10¹⁸ |
| 600 | 10²¹ | +0.139 | +56 | +32 | +130 | +42 | −11 | 3.78×10¹⁸ |
| 900 | 10¹⁷ | −0.658 | +873 | +853 | +961 | +862 | +831 | 5.23×10¹⁴ |
| 900 | 3×10¹⁷ | −0.572 | +778 | +758 | +869 | +767 | +736 | 1.57×10¹⁵ |
| 900 | 10¹⁸ | −0.479 | +675 | +655 | +766 | +663 | +632 | 5.22×10¹⁵ |
| 900 | 3×10¹⁸ | −0.394 | +580 | +560 | +672 | +569 | +538 | 1.57×10¹⁶ |
| 900 | 10¹⁹ | −0.300 | +476 | +456 | +569 | +465 | +434 | 5.20×10¹⁶ |
| 900 | 3×10¹⁹ | −0.213 | +382 | +362 | +476 | +371 | +339 | 1.54×10¹⁷ |
| 900 | 10²⁰ | −0.116 | +278 | +259 | +376 | +267 | +234 | 4.94×10¹⁷ |
| 900 | 3×10²⁰ | −0.020 | +185 | +166 | +291 | +174 | +137 | 1.32×10¹⁸ |
| 900 | 10²¹ | +0.106 | +85 | +80 | +213 | +80 | +29 | 3.01×10¹⁸ |

With four different tenths of the k-points left out of the fit, the mean S at 300 K and 10¹⁹ holes per cm³ is +371.8, +372.7, +372.9 and +372.6.

With electrons, BoltzTraP2's sums give the following, with S in μV/K:

| T (K) | Net doping per cm³ | Fermi level into the band (eV) | S xx | S yy | S zz | Mean S | Mean S in the second model | σ/τ (S/(m s)) |
| --- | --- | --- | --- | --- | --- | --- | --- | --- |
| 300 | 10¹⁷ | −0.137 | −714 | −666 | −666 | −685 | −577 | 2.74×10¹⁵ |
| 300 | 3×10¹⁷ | −0.109 | −620 | −571 | −572 | −590 | −482 | 8.20×10¹⁵ |
| 300 | 10¹⁸ | −0.077 | −517 | −468 | −469 | −487 | −379 | 2.72×10¹⁶ |
| 300 | 3×10¹⁸ | −0.048 | −425 | −375 | −376 | −395 | −286 | 8.07×10¹⁶ |
| 300 | 10¹⁹ | −0.016 | −329 | −277 | −277 | −298 | −187 | 2.59×10¹⁷ |
| 300 | 3×10¹⁹ | +0.017 | −253 | −197 | −194 | −219 | −103 | 7.08×10¹⁷ |
| 300 | 10²⁰ | +0.057 | −187 | −121 | −114 | −148 | −25 | 1.89×10¹⁸ |
| 300 | 3×10²⁰ | +0.100 | −132 | −51 | −40 | −92 | +21 | 3.99×10¹⁸ |
| 300 | 10²¹ | +0.166 | −50 | +53 | +56 | −25 | +16 | 7.08×10¹⁸ |
| 600 | 10¹⁷ | −0.371 | −848 | −778 | −776 | −814 | −711 | 1.19×10¹⁵ |
| 600 | 3×10¹⁷ | −0.315 | −753 | −683 | −681 | −720 | −617 | 3.57×10¹⁵ |
| 600 | 10¹⁸ | −0.252 | −650 | −579 | −578 | −616 | −513 | 1.19×10¹⁶ |
| 600 | 3×10¹⁸ | −0.195 | −555 | −485 | −483 | −521 | −419 | 3.55×10¹⁶ |
| 600 | 10¹⁹ | −0.133 | −452 | −382 | −380 | −419 | −316 | 1.17×10¹⁷ |
| 600 | 3×10¹⁹ | −0.075 | −359 | −289 | −287 | −326 | −223 | 3.41×10¹⁷ |
| 600 | 10²⁰ | −0.009 | −260 | −189 | −187 | −228 | −126 | 1.04×10¹⁸ |
| 600 | 3×10²⁰ | +0.058 | −172 | −99 | −99 | −144 | −46 | 2.57×10¹⁸ |
| 600 | 10²¹ | +0.150 | −67 | +3 | −13 | −50 | +19 | 5.27×10¹⁸ |
| 900 | 10¹⁷ | −0.630 | −883 | −827 | −831 | −862 | −779 | 7.15×10¹⁴ |
| 900 | 3×10¹⁷ | −0.545 | −789 | −733 | −737 | −767 | −685 | 2.14×10¹⁵ |
| 900 | 10¹⁸ | −0.452 | −685 | −629 | −633 | −663 | −581 | 7.14×10¹⁵ |
| 900 | 3×10¹⁸ | −0.366 | −590 | −534 | −538 | −569 | −487 | 2.14×10¹⁶ |
| 900 | 10¹⁹ | −0.273 | −487 | −431 | −435 | −465 | −383 | 7.09×10¹⁶ |
| 900 | 3×10¹⁹ | −0.187 | −392 | −336 | −340 | −371 | −289 | 2.10×10¹⁷ |
| 900 | 10²⁰ | −0.090 | −289 | −233 | −238 | −268 | −187 | 6.66×10¹⁷ |
| 900 | 3×10²⁰ | +0.003 | −194 | −140 | −147 | −176 | −98 | 1.76×10¹⁸ |
| 900 | 10²¹ | +0.124 | −84 | −40 | −59 | −75 | −10 | 4.03×10¹⁸ |

With four different tenths of the k-points left out of the fit, the mean S at 300 K and 10¹⁹ electrons per cm³ is −297.2, −301.3, −298.0 and −297.3.

### Limits

The error bar on a Seebeck coefficient from the bands alone is its largest change when a tenth of the k-points is left out of the fit. That covers the sampling alone, and not the functional or the model. Along [1 0 2] the holes' mass is over 3, so their motion that way would be by hopping, and band transport's values along it aren't to be believed. Spin–orbit coupling is left out of S122, though heavy elements make up much of a band edge in the run that relaxed the cell, so that side's mass is uncertain. No power factor is given. It would need the static permittivity and the elastic constants of this cell from DFT. The bands are taken as rigid, and as they are at 0 K. Whether the crystal can be doped so far, or survives these temperatures, isn't decided here.
